# Simulated properties of MnSnOF6, polymorph S4

The nominal charges in MnSnOF6 are Mn +4, Sn +4, O -2 and F -1. A structure search gave the polymorphs and their orderings their names. “The learned potential” is the interatomic potential of that search. Our DFT code, like VASP, is a plane-wave DFT code. r²SCAN+EpsX is a hybrid whose share of exact exchange is set by the crystal's calculated ε∞. These logs supplement a report on the compound, whose other calculations supply the inputs that aren't derived here.

S4, an ordered state, as relaxed in r²SCAN+rVV10 with no U, in fractional coordinates:
P222; a 8.047, b 8.056, c 8.125, α 90.0, β 90.0, γ 90.0
Mn 4u 0.749 0.251 0.746
Sn 4u 0.243 0.250 0.757
O 2l 0.575 0.500 0.500
O 2p 0.500 0.925 0.500
F 4u 0.784 0.243 0.487
F 4u 0.487 0.286 0.750
F 4u 0.003 0.209 0.775
F 4u 0.739 0.256 0.002
F 4u 0.204 0.508 0.247
F 4u 0.718 0.993 0.759
Mn has 6 F at 2.08–2.13 Å; Sn has 6 F at 1.97–1.99 Å; O–O contacts of 1.20 Å.
By those neighbours, no two Mn share an anion; no two Sn share an anion. All the bonds between cations and anions together form isolated groups and a three-dimensional network.

A calculation below may use another cell or other axes, or relax the structure again.

## Magnetism of MnSnOF6, polymorph S4

These runs look for the magnetic ground state. They fix a Hubbard U, try several fillings of the open shells, and go on to compare spin orders where there are any to compare.

Starting structure, polymorph S4, as r²SCAN+rVV10 relaxed it
atoms  volume (Å³ an atom)
36     14.630

Our DFT code, linear response in r²SCAN+U, polymorph S4, in a first state, with U in = Mn 4.0 eV, cell repeated 1×1×1
Crystal: 36 atoms, lattice volume = 526.696 Å³
Mn (atom 28 and its equivalents): n₀ = 5.1337, χ₀ = -0.0285 eV⁻¹, χ = -0.0265 eV⁻¹, U = 2.566 eV

Mean energy of the shell's filled levels (eV), polymorph S4, and the U at which r²SCAN+U meets HSE06: U in + (HSE06 − at U in) / (at U in + 1 − at U in)
element  measured from                      HSE06  at U in  at U in + 1  U (eV)
Mn       the mean of the filled F p levels  2.894  1.27     0.742        0.92

Our DFT code, linear response in r²SCAN+U, polymorph S4, in the lowest state of an earlier search, with U in = Mn 0.92 eV, cell repeated 1×1×1
Crystal: 36 atoms, lattice volume = 526.696 Å³
Mn (atom 28 and its equivalents): n₀ = 5.1605, χ₀ = -0.0418 eV⁻¹, χ = -0.0366 eV⁻¹, U = 3.402 eV
Mn (atom 29 and its equivalents): n₀ = 5.1605, χ₀ = -0.0418 eV⁻¹, χ = -0.0366 eV⁻¹, U = 3.402 eV

Our DFT code, linear response in r²SCAN+U, polymorph S4, in the lowest state of an earlier search, with U in = Mn 3.4 eV, cell repeated 1×1×1
Crystal: 36 atoms, lattice volume = 526.696 Å³
Mn (atom 28 and its equivalents): n₀ = 5.1386, χ₀ = -0.0305 eV⁻¹, χ = -0.0282 eV⁻¹, U = 2.711 eV
Mn (atom 29 and its equivalents): n₀ = 5.1386, χ₀ = -0.0305 eV⁻¹, χ = -0.0282 eV⁻¹, U = 2.711 eV

Our DFT code, linear response in r²SCAN+U, polymorph S4, in the lowest state of the search below, with U in = Mn 2.71 eV, cell repeated 1×1×1
Crystal: 36 atoms, lattice volume = 526.696 Å³
Mn (atom 28 and its equivalents): n₀ = 5.1445, χ₀ = -0.0331 eV⁻¹, χ = -0.0302 eV⁻¹, U = 2.887 eV
Mn (atom 29 and its equivalents): n₀ = 5.1445, χ₀ = -0.0331 eV⁻¹, χ = -0.0302 eV⁻¹, U = 2.887 eV

U by element, polymorph S4. The U used comes from the state before the last search, as the mean over that element's sites, and the last column is how far it moves when recalculated in that search's lowest state
element  U used (eV)  from             change (eV)
Mn       2.71         linear response  0.18

Occupation-matrix control in r²SCAN+U, polymorph S4, Mn with 3 electrons: 12 of 12 starts converged, and the lowest 10 end within 1 meV an ion of each other
above lowest (eV an ion)  gap (eV)  moments (μB)
0.0000                    2.65      O |m| 0.56 to 0.56 Mn |m| 4.26 to 4.26

Our DFT code, U-ramping in r²SCAN+U, polymorph S4 (some columns)
ramp step   1: up U = 0.0000 eV  F+E_penalty+E_count = -61487.94353593 eV  (n_scf = 20, accepted)
ramp step   2: up U = 0.2500 eV  F+E_penalty+E_count = -61487.82218973 eV  (n_scf = 10, accepted)
ramp step   3: up U = 0.5000 eV  F+E_penalty+E_count = -61487.70323120 eV  (n_scf = 10, accepted)
ramp step   4: up U = 1.0000 eV  F+E_penalty+E_count = -61487.47214768 eV  (n_scf = 10, accepted)
ramp step   5: up U = 1.5000 eV  F+E_penalty+E_count = -61487.24967461 eV  (n_scf = 11, accepted)
ramp step   6: up U = 2.2500 eV  F+E_penalty+E_count = -61486.93093869 eV  (n_scf = 11, accepted)
ramp step   7: up U = 2.7100 eV  F+E_penalty+E_count = -61486.74373600 eV  (n_scf = 11, accepted)

The routes to the ground state at that U, polymorph S4. Each is named for its start, which the run is free to leave. The fillings tried have the nominal charge's count of electrons, or one within an electron of it. Where none of them beat the state that the search began with, an element's lowest filling is that state's
route                          E (eV)        gap (eV)  moments (μB)
lowest of all                  -61486.78339  2.673     O +0.56,+0.56,+0.56,+0.56 Mn -4.25,+4.26,-4.25,+4.26
each element's lowest filling  -61486.74373  2.648     O +0.56,+0.56,+0.56,+0.56 Mn +4.26,+4.26,+4.26,+4.26
Our code's search              -61486.78339  2.673     O +0.56,+0.56,+0.56,+0.56 Mn -4.25,+4.26,-4.25,+4.26
U-ramping                      -61486.74374  2.649     O +0.56,+0.56,+0.56,+0.56 Mn +4.26,+4.26,+4.26,+4.26

The state that goes on, after relaxation of the cell and atoms in r²SCAN+U+D4, polymorph S4
state      atoms  volume (Å³ an atom)  space group  E (eV)        gap (eV)  moments (μB)
filling 1  36     14.835               P222         -61488.61208  2.896     O +0.56,+0.56,+0.56,+0.56 Mn +4.28,+4.28,+4.28,+4.28

The primitive cell to which the supercells and wavevectors below refer, and its spins, polymorph S4
a =   8.0854   0.0002  -0.0003  (Å; length 8.085)
b =   0.0002   8.0926  -0.0007  (Å; length 8.093)
c =  -0.0003  -0.0007   8.1618  (Å; length 8.162)
element  fractional position   moment (μB)
O        0.5744 0.5004 0.4996  +0.56
O        0.5003 0.9261 0.4996  +0.56
Mn       0.7484 0.2518 0.7453  +4.28
Mn       0.2520 0.2519 0.2541  +4.28
Mn       0.2520 0.7489 0.7452  +4.28
Mn       0.7484 0.7489 0.2541  +4.28

Collinear spin orders in r²SCAN+U, polymorph S4, with each oxygen molecule as one spin at its centre: the lowest 14 of 24, each against parallel spins in its own supercell (rows of the matrix on the primitive cell)
supercell    spins         above parallel (meV a primitive cell)  gap (eV)
101/010/002  uudddddduuuu  -48.285                                3.04
100/010/002  uudddddduuuu  -44.577                                2.93
110/020/001  uuddddduuuuu  -40.600                                3.05
100/011/002  uuuudduddduu  -38.396                                3.06
110/020/001  uuuudduddduu  -38.014                                3.05
100/010/001  uuudud        -34.956                                2.92
100/010/001  uduudd        -34.874                                2.95
100/010/001  ududdu        -34.851                                2.94
100/010/001  uudddd        -34.290                                2.91
101/010/002  udddddduuuuu  -34.268                                3.07
100/010/001  uuuddu        -34.173                                2.90
110/020/001  uduuuuuddddd  -31.004                                3.06
101/010/002  ududduudduud  -30.614                                3.06
101/010/002  uuuudduudduu  -29.817                                3.00

The order that is called the lowest from here on, polymorph S4
uudddddduuuu in 101/010/002

Heisenberg fit, E = −Σ J s·s′ over pairs of unit spins within 7.0 Å, polymorph S4: 24 orders, rms energy 31.532 meV, rms miss of an order that is left out 2.057 meV
pair   distance (Å)  pairs a cell  J (meV)  error (meV)
Mn–Mn  5.67–5.68     6             -0.456   0.064
Mn–Mn  5.71–5.72     8             -0.487   0.048
Mn–Mn  5.76–5.78     4             -0.633   0.084
Mn–Mn  5.78–5.78     2             -0.520   0.127
Mn–Mn  5.81–5.82     4             -0.657   0.077
Mn–O   3.48–3.49     8             -2.136   0.063
Mn–O   6.69–6.69     4             0.076    0.081
Mn–O   6.71–6.72     12            -0.038   0.043
Mn–O   6.78–6.79     8             -0.014   0.047
O–O    4.04–4.05     2             -0.137   0.143

Our DFT code, HSE06, polymorph S4, the lowest order, run in supercell 101/010/002
Crystal: 72 atoms, lattice volume = 1068.095 Å³
Magnetization: 0.0000 μB (308.0000 up, 308.0000 down)
Absolute magnetization: 47.8367 μB (∫|ρ↑−ρ↓|, with the PAW one-centre terms)
E sigma→0 (E₀):  -122754.353591 eV

Our DFT code, HSE06, polymorph S4, a rival (uuudud in 100/010/001), run in supercell 101/010/002
Crystal: 72 atoms, lattice volume = 1068.095 Å³
Magnetization: 8.0000 μB (312.0000 up, 304.0000 down)
Absolute magnetization: 47.9433 μB (∫|ρ↑−ρ↓|, with the PAW one-centre terms)
E sigma→0 (E₀):  -122754.327887 eV

Classical Monte Carlo on the fitted couplings, without anisotropy, polymorph S4. The order parameter m is the root of the spins' share in their strongest wavevector, and the other columns are the largest cell's. χ is from the net moment's mean square with nothing subtracted, so in a cell with a net moment it grows with the cell
T (K)  m, 384 spins  m, 1296 spins  m, 3072 spins  C (k_B a spin)  χ (μB/T a spin)  net moment / saturation  wavevector
3.47   0.890         0.882          0.879          0.95            0.0607           0.005                    0.5 0 0.5
4.61   0.850         0.841          0.837          1.05            0.0658           0.006                    0.5 0 0.5
5.7    0.807         0.798          0.793          1.09            0.0683           0.007                    0.5 0 0.5
7.57   0.732         0.712          0.706          1.17            0.0708           0.008                    0.5 0 0.5
10     0.591         0.549          0.538          1.43            0.0727           0.009                    0.5 0 0.5
12.4   0.333         0.203          0.147          1.18            0.0808           0.011                    0.5 0 0.5
16.5   0.237         0.143          0.098          0.69            0.0641           0.011                    0.5 0 0.375
20.4   0.229         0.134          0.091          0.49            0.0595           0.012                    0.375 0 0.375
27     0.225         0.130          0.087          0.24            0.0489           0.012                    0.375 0 0.5

Peaks in that Monte Carlo, polymorph S4
spins  peak of m's variance (K)  maximum of smoothed C (K)  its height (k_B a spin)
384    11.72                     10.8                       1.77
1296   11.58                     11.6                       1.60
3072   11.52                     10.8                       1.76
peak of m's variance for 8 sets of couplings drawn from the fit's errors, each cooled through half as many temperatures, 384 spins (K): 12.2, 12.54, 12.3, 11.4, 11.22, 11.28, 12.07, 10.04
their standard deviation (K): 0.82
m at the lowest temperature (0.844 K), from the smallest cell to the largest: 0.974, 0.972, 0.972
the largest cell's strongest wavevector at the 40 temperatures below the peak: 0.5 0 0.5 at 40
its highest m there: 0.972

The lowest order after its own relaxation in r²SCAN+U+D4, polymorph S4. A supercell has its own k-mesh, so this energy doesn't compare with the primitive cell's
state         atoms  volume (Å³ an atom)  space group  E (eV)         gap (eV)  moments (μB)
lowest order  72     14.789               P222         -122977.32398  3.0       O +0.56,+0.56,+0.56,+0.56,-0.56,-0.56,-0.56,-0.56 Mn -4.28,-4.28,-4.28,-4.28,+4.28,+4.28,+4.28,+4.28



Our DFT code, the lowest of the runs with spin–orbit coupling, polymorph S4. Fully relativistic potentials give this energy a zero of its own
Magnetization: |M| = 0.0000 μB,  M = (-0.0000, +0.0000, -0.0000) μB
E sigma→0 (E₀):  -122880.595494 eV
--- Hubbard shell moments (per corrected site; Tr N in electrons; μ in μ_B) ---
  shell 0 (Mn): Tr N=5.1389  μ_S=(+0.0000, -0.0000, -4.7973)  μ_L=(-0.0000, +0.0000, -0.0001)  μ=(-0.0000, -0.0000, -4.7974)
  shell 1 (Mn): Tr N=5.1389  μ_S=(+0.0000, +0.0000, -4.7973)  μ_L=(-0.0000, -0.0000, -0.0001)  μ=(-0.0000, +0.0000, -4.7974)
  shell 2 (Mn): Tr N=5.1389  μ_S=(-0.0000, +0.0000, -4.7973)  μ_L=(+0.0000, -0.0000, -0.0001)  μ=(+0.0000, +0.0000, -4.7974)
  shell 3 (Mn): Tr N=5.1389  μ_S=(-0.0000, -0.0000, -4.7973)  μ_L=(+0.0000, +0.0000, -0.0001)  μ=(+0.0000, -0.0000, -4.7974)
  shell 4 (Mn): Tr N=5.1389  μ_S=(-0.0000, +0.0000, +4.7973)  μ_L=(+0.0000, -0.0000, +0.0001)  μ=(+0.0000, +0.0000, +4.7974)
  (the other shells' lines are left out)

Our DFT code, high-frequency dielectric tensor by linear response in HSE06, polymorph S4, and the hybrid's share of exact exchange
  2.100   -0.000    0.001
 -0.000    2.107    0.002
  0.001    0.002    2.070
3 / trace = 3 / 6.278 = 0.478

On the structure relaxed in r2SCAN+EpsX+D4, polymorph S4 (72 atoms, P222, 14.441 Å³ an atom). The gaps are between the points of a coarse k-mesh, and so are upper limits
method and order                E (eV)         gap (eV)  net moment (μB)  moments (μB)
r2SCAN+EpsX+D4, lowest order    -122927.45913  8.921     0.0              O +0.56,+0.56,+0.56,+0.56,-0.56,-0.56,-0.56,-0.56 Mn -4.33,-4.33,-4.33,-4.33,+4.33,+4.33,+4.33,+4.33
r2SCAN+EpsX+D4, parallel spins  -122927.3884   8.519     48.0             O +0.56,+0.56,+0.56,+0.56,+0.56,+0.56,+0.56,+0.56 Mn +4.33,+4.33,+4.33,+4.33,+4.33,+4.33,+4.33,+4.33
HSE06+D4, lowest order          -122761.31242  4.396     0.0              O +0.53,+0.53,+0.53,+0.53,-0.53,-0.53,-0.53,-0.53 Mn -4.26,-4.26,-4.26,-4.26,+4.26,+4.26,+4.26,+4.26

The lowest order's own cell after that relaxation, and its moments over 0.3 μB, polymorph S4
a =  -0.0000  -8.0308   0.0000  (Å; length 8.031)
b =  -8.0265   0.0000  -8.0658  (Å; length 11.379)
c =   8.0262   0.0001  -8.0654  (Å; length 11.379)
element  fractional position   moment (μB)
O        0.4997 0.9638 0.5365  +0.56
O        0.0720 0.0001 0.5003  +0.56
O        0.4997 0.0363 0.4640  +0.56
O        0.9272 0.0001 0.5003  +0.56
Mn       0.7483 0.7538 0.5011  -4.33
Mn       0.7483 0.2463 0.4994  -4.33
Mn       0.2510 0.0009 0.2540  -4.33
Mn       0.2510 0.9992 0.7465  -4.33
O        0.4997 0.4638 0.0365  -0.56
O        0.0720 0.5001 0.0003  -0.56
O        0.4997 0.5363 0.9640  -0.56
O        0.9272 0.5001 0.0003  -0.56
Mn       0.7483 0.2538 0.0011  +4.33
Mn       0.7483 0.7463 0.9994  +4.33
Mn       0.2511 0.5009 0.7540  +4.33
Mn       0.2510 0.4992 0.2465  +4.33

### Limits

An order is the lowest only among the collinear ones that were tried, and on the one state of the open shells that they started from. Any temperature is for classical spins with fitted couplings. For an open f shell that isn't half filled, those leave out the shell's large anisotropy, and the temperature is no prediction.

## Charges and bonding of MnSnOF6 in polymorph S4

It is one ordered structure, in space group P222.

Bader's analysis divides space at the surfaces across which the electron density has no gradient, so that each nucleus has a basin. The basins were found in the density of all electrons, rebuilt from the projector-augmented waves, with the weights of Yu and Trinkle in critic2. The smooth valence density was then added up in them, since a grid can't resolve the cusps at the nuclei.

The cell has 36 atoms, and these vectors in Å, which fix the axes x, y and z and all fractional coordinates: a₁ = (8.0466, 0.0000, 0.0000); a₂ = (0.0000, 8.0563, 0.0000); a₃ = (0.0000, 0.0000, 8.1247). The density is that of r²SCAN+rVV10 in VASP at 600 eV, on a 2×2×2 mesh of k-points, and is tabulated on a grid of 144×144×144 points. A Hubbard U − J of 1.7 eV on the d shell of Mn is added, as calculated in VASP for this composition, chosen within the range tried to match HSE06's moment, and the structure is kept as it was relaxed, without a U and with the relaxation's own spins. The spins are in the lowest collinear order that was found for a cell of 36 atoms, with opposed sublattices.

```
       N       E                     dE             d eps       ncg     rms          rms(c)
DAV:   1     0.931510929782E+04    0.93151E+04   -0.11225E+05 11496   0.856E+03
DAV:   2     0.398358633367E+04   -0.53315E+04   -0.46009E+04  8992   0.241E+03
DAV:   3     0.902232852991E+03   -0.30814E+04   -0.28907E+04 10320   0.963E+02
DAV:   4    -0.124909189791E+03   -0.10271E+04   -0.95342E+03 11768   0.648E+02
DAV:   5    -0.388544876550E+03   -0.26364E+03   -0.24791E+03 12056   0.504E+02
DAV:   6    -0.456881772215E+03   -0.68337E+02   -0.65519E+02 12288   0.304E+02    0.701E+01
DAV:   7    -0.334411565065E+03    0.12247E+03   -0.23600E+02 11984   0.198E+02    0.442E+01
DAV:   8    -0.339691060028E+03   -0.52795E+01   -0.55521E+01 12288   0.948E+01    0.349E+01
DAV:   9    -0.338057023156E+03    0.16340E+01   -0.38011E+01 12176   0.922E+01    0.179E+01
DAV:  10    -0.339816038375E+03   -0.17590E+01   -0.11456E+01 11696   0.476E+01    0.122E+01
DAV:  11    -0.340217564531E+03   -0.40153E+00   -0.28622E+00 12168   0.209E+01    0.626E+00
DAV:  12    -0.340180826416E+03    0.36738E-01   -0.10874E+00 11520   0.183E+01    0.256E+00
DAV:  13    -0.340209179791E+03   -0.28353E-01   -0.32972E-01 12264   0.555E+00    0.156E+00
DAV:  14    -0.340211050191E+03   -0.18704E-02   -0.13935E-01 11352   0.727E+00    0.100E+00
DAV:  15    -0.340201939233E+03    0.91110E-02   -0.47387E-02 11112   0.454E+00    0.276E-01
DAV:  16    -0.340203817953E+03   -0.18787E-02   -0.15735E-02 12192   0.109E+00    0.219E-01
DAV:  17    -0.340203542526E+03    0.27543E-03   -0.31831E-03 11776   0.896E-01    0.938E-02
DAV:  18    -0.340203727914E+03   -0.18539E-03   -0.10014E-03 11920   0.280E-01    0.387E-02
DAV:  19    -0.340203760070E+03   -0.32156E-04   -0.22801E-04  9272   0.167E-01    0.198E-02
DAV:  20    -0.340203808750E+03   -0.48680E-04   -0.38922E-05  5808   0.725E-02    0.192E-02
DAV:  21    -0.340203819172E+03   -0.10423E-04   -0.17502E-05  5352   0.704E-02
   1 F= -.34020382E+03 E0= -.34020382E+03  d E =-.897912E-17  mag=     4.0000
```

This is critic2's table, with the atoms in order of atomic number. Volumes are in bohr³, each of 0.14818 Å³. The last column has the valence electrons in each basin, and the columns cp, ncp and mult, which label the sites, aren't used. Nor are Pop and Lap, the sums of the whole density and its Laplacian, which the cusps spoil.

```
* Integrated atomic properties
# Integrable properties 1 to 4
# Id   cp   ncp   Name  Z   mult     Volume            Pop             Lap          electrons
  1    1    1      O    8   --   7.65418176E+01  8.06329884E+00  1.78305936E-02  6.01374737E+00
  2    2    2      O    8   --   7.67182990E+01  8.05906476E+00 -8.81346498E-03  6.01470558E+00
  3    3    1      O    8   --   7.65423532E+01  8.06332829E+00  1.78359166E-02  6.01375119E+00
  4    4    2      O    8   --   7.67184363E+01  8.05906724E+00 -8.82759127E-03  6.01469993E+00
  5    5    3      F    9   --   1.10682394E+02  9.90412669E+00  1.34309721E+01  7.75673019E+00
  6    6    4      F    9   --   1.04365924E+02  9.82603613E+00  1.19492806E+01  7.75898981E+00
  7    7    5      F    9   --   1.18771866E+02  9.73051334E+00  9.31931216E+00  7.75642381E+00
  8    8    6      F    9   --   1.20858706E+02  9.74781744E+00  2.23273996E+00  7.75741367E+00
  9    9    7      F    9   --   1.16481978E+02  9.72703765E+00  1.11437211E+01  7.75769604E+00
  10   10   8      F    9   --   1.12022785E+02  9.75069380E+00  1.15472825E+01  7.76009718E+00
  11   11   7      F    9   --   1.16461644E+02  9.72668868E+00  1.11430026E+01  7.75733536E+00
  12   12   8      F    9   --   1.12013174E+02  9.75058248E+00  1.15526410E+01  7.75998691E+00
  13   13   5      F    9   --   1.18769453E+02  9.73049184E+00  9.31544283E+00  7.75640169E+00
  14   14   6      F    9   --   1.20856767E+02  9.74789081E+00  2.24046502E+00  7.75748783E+00
  15   15   3      F    9   --   1.10693894E+02  9.90471411E+00  1.34404213E+01  7.75732255E+00
  16   16   4      F    9   --   1.04360999E+02  9.82628778E+00  1.19452167E+01  7.75924935E+00
  17   17   5      F    9   --   1.18771131E+02  9.73051254E+00  9.31916800E+00  7.75641859E+00
  18   18   4      F    9   --   1.04365661E+02  9.82603293E+00  1.19503901E+01  7.75898256E+00
  19   19   3      F    9   --   1.10692947E+02  9.90471382E+00  1.34407096E+01  7.75731409E+00
  20   20   8      F    9   --   1.12012337E+02  9.75057985E+00  1.15529387E+01  7.75999188E+00
  21   21   7      F    9   --   1.16476283E+02  9.72668940E+00  1.11396407E+01  7.75733366E+00
  22   22   6      F    9   --   1.20856492E+02  9.74789181E+00  2.24147605E+00  7.75747875E+00
  23   23   6      F    9   --   1.20858869E+02  9.74781755E+00  2.23161354E+00  7.75741507E+00
  24   24   8      F    9   --   1.12021993E+02  9.75069397E+00  1.15476338E+01  7.76009827E+00
  25   25   4      F    9   --   1.04359761E+02  9.82628389E+00  1.19438817E+01  7.75924584E+00
  26   26   5      F    9   --   1.18768324E+02  9.73048835E+00  9.31554589E+00  7.75640150E+00
  27   27   7      F    9   --   1.16468547E+02  9.72704044E+00  1.11479441E+01  7.75769599E+00
  28   28   3      F    9   --   1.10682669E+02  9.90413207E+00  1.34315411E+01  7.75673184E+00
  29   29   9      Mn   25  --   6.56040531E+01  2.29984210E+01 -2.94528238E+00  1.32801998E+01
  30   30   9      Mn   25  --   6.55997722E+01  2.29966461E+01 -2.95663413E+00  1.32784473E+01
  31   31   9      Mn   25  --   6.56040861E+01  2.29984213E+01 -2.94443702E+00  1.32801992E+01
  32   32   9      Mn   25  --   6.55997259E+01  2.29966469E+01 -2.95660001E+00  1.32784453E+01
  33   33   10     Sn   50  --   6.30980490E+01  9.21825999E+01 -5.66858196E+01  1.11588172E+01
  34   34   10     Sn   50  --   6.30975945E+01  9.21825370E+01 -5.66759857E+01  1.11587591E+01
  35   35   10     Sn   50  --   6.30978571E+01  9.21825456E+01 -5.66745400E+01  1.11587677E+01
  36   36   10     Sn   50  --   6.30981290E+01  9.21826029E+01 -5.66882606E+01  1.11588186E+01
  37    --   --    ??   --  --   1.62891708E-01  2.01368580E-04 -6.84100033E-03  2.01224852E-04
  38    --   --    ??   --  --   1.62098906E-01  2.00365873E-04 -6.60614046E-03  2.00203980E-04
------------------------------------------------------------------------------------------------
  Sum                            3.55431976E+03  7.27711339E+02 -9.14624591E-11  3.08000002E+02
```

critic2 took 10.6 s, reading the grids included, with 16 threads (AMD EPYC).

The basins hold 308.000 of the cell's 308 valence electrons, and fill 526.70 of its 526.70 Å³. An atom's charge is the valence count that the calculation gives it, less the electrons N in its basin. Its radius is that of a sphere of the basin's volume.

The moments are sums of VASP's spin density in soft-edged spheres round the atoms, as large as can be without overlapping (radii O 0.55 Å, Mn 0.95 Å). They miss the spin between the spheres, so they can lie below VASP's projected moments.

| Site | Atoms | Fractional position | Valence | N | Charge (e) | Volume (Å³) | Radius (Å) | Moment in a sphere (μB) |
| --- | --- | --- | --- | --- | --- | --- | --- | --- |
| Mn | 4 | 0.749 0.251 0.746 | 15 | 13.279 | +1.721 | 9.72 | 1.32 | +4.26, -4.26, +4.26, -4.26 |
| Sn | 4 | 0.243 0.250 0.757 | 14 | 11.159 | +2.841 | 9.35 | 1.31 | 0.00, 0.00, 0.00, 0.00 |
| O1 | 2 | 0.575 0.500 0.500 | 6 | 6.014 | -0.014 | 11.34 | 1.39 | +0.57, +0.57 |
| O2 | 2 | 0.500 0.925 0.500 | 6 | 6.015 | -0.015 | 11.37 | 1.39 | +0.57, +0.57 |
| F1 | 4 | 0.784 0.243 0.487 | 7 | 7.757 | -0.757 | 16.40 | 1.58 | +0.02, 0.00, 0.00, +0.02 |
| F2 | 4 | 0.487 0.286 0.750 | 7 | 7.759 | -0.759 | 15.47 | 1.55 | +0.02, -0.01, +0.02, -0.01 |
| F3 | 4 | 0.003 0.209 0.775 | 7 | 7.756 | -0.756 | 17.60 | 1.61 | +0.02, -0.02, +0.02, -0.02 |
| F4 | 4 | 0.739 0.256 0.002 | 7 | 7.757 | -0.757 | 17.91 | 1.62 | +0.02, -0.02, -0.02, +0.02 |
| F5 | 4 | 0.204 0.508 0.247 | 7 | 7.758 | -0.757 | 17.26 | 1.60 | -0.01, +0.02, +0.02, -0.01 |
| F6 | 4 | 0.718 0.993 0.759 | 7 | 7.760 | -0.760 | 16.60 | 1.58 | +0.02, -0.02, -0.02, +0.02 |

For an error bar the charges were found again in r²SCAN+U with lighter settings: 500 eV, a 1×1×1 mesh, a grid of 120×120×120 points and no rVV10.

```
* Integrated atomic properties
# Integrable properties 1 to 4
# Id   cp   ncp   Name  Z   mult     Volume            Pop             Lap          electrons
  1    1    1      O    8   --   7.66785756E+01  8.30537682E+00 -8.99635350E-02  6.01393799E+00
  2    2    2      O    8   --   7.67534606E+01  8.28907120E+00  6.46254058E-02  6.01479735E+00
  3    3    1      O    8   --   7.66785756E+01  8.30537682E+00 -8.99635350E-02  6.01393799E+00
  4    4    2      O    8   --   7.67534606E+01  8.28907120E+00  6.46254058E-02  6.01479735E+00
  5    5    3      F    9   --   1.10655053E+02  9.76410833E+00 -2.02307325E+00  7.75593537E+00
  6    6    4      F    9   --   1.04173913E+02  9.72506472E+00 -1.16350308E+00  7.75912298E+00
  7    7    5      F    9   --   1.18729094E+02  9.81900803E+00 -9.51257420E-01  7.75678052E+00
  8    8    6      F    9   --   1.21064129E+02  9.73941331E+00  3.70353737E-01  7.75701008E+00
  9    9    7      F    9   --   1.16176712E+02  9.70972090E+00 -1.89363808E+00  7.75757594E+00
  10   10   8      F    9   --   1.11951718E+02  9.91230643E+00 -2.32108510E+00  7.76024381E+00
  11   11   7      F    9   --   1.16144420E+02  9.70938868E+00 -1.89879032E+00  7.75715277E+00
  12   12   8      F    9   --   1.11940177E+02  9.91220513E+00 -2.33921877E+00  7.76023238E+00
  13   13   5      F    9   --   1.18731123E+02  9.81903480E+00 -9.51594765E-01  7.75689060E+00
  14   14   6      F    9   --   1.21062960E+02  9.73948128E+00  3.70039026E-01  7.75710172E+00
  15   15   3      F    9   --   1.10662439E+02  9.76462295E+00 -2.02337136E+00  7.75647893E+00
  16   16   4      F    9   --   1.04169455E+02  9.72524989E+00 -1.16337625E+00  7.75944200E+00
  17   17   5      F    9   --   1.18729094E+02  9.81900803E+00 -9.51257420E-01  7.75678052E+00
  18   18   4      F    9   --   1.04173913E+02  9.72506472E+00 -1.16350308E+00  7.75912298E+00
  19   19   3      F    9   --   1.10662439E+02  9.76462295E+00 -2.02337136E+00  7.75647893E+00
  20   20   8      F    9   --   1.11940177E+02  9.91220513E+00 -2.33921877E+00  7.76023238E+00
  21   21   7      F    9   --   1.16144420E+02  9.70938868E+00 -1.89879032E+00  7.75715277E+00
  22   22   6      F    9   --   1.21062960E+02  9.73948128E+00  3.70039026E-01  7.75710172E+00
  23   23   6      F    9   --   1.21064129E+02  9.73941331E+00  3.70353737E-01  7.75701008E+00
  24   24   8      F    9   --   1.11951718E+02  9.91230643E+00 -2.32108510E+00  7.76024381E+00
  25   25   4      F    9   --   1.04169455E+02  9.72524989E+00 -1.16337625E+00  7.75944200E+00
  26   26   5      F    9   --   1.18731123E+02  9.81903480E+00 -9.51594765E-01  7.75689060E+00
  27   27   7      F    9   --   1.16176712E+02  9.70972090E+00 -1.89363808E+00  7.75757594E+00
  28   28   3      F    9   --   1.10655053E+02  9.76410833E+00 -2.02307325E+00  7.75593537E+00
  29   29   9      Mn   25  --   6.55953061E+01  2.26675352E+01  5.34110429E-01  1.32698296E+01
  30   30   9      Mn   25  --   6.55974234E+01  2.26663119E+01  5.35459506E-01  1.32685951E+01
  31   31   9      Mn   25  --   6.55953061E+01  2.26675352E+01  5.34110429E-01  1.32698296E+01
  32   32   9      Mn   25  --   6.55974234E+01  2.26663119E+01  5.35459506E-01  1.32685951E+01
  33   33   10     Sn   50  --   6.34553732E+01  4.90615139E+01  7.50311573E+00  1.11693826E+01
  34   34   10     Sn   50  --   6.34533802E+01  4.90613690E+01  7.50316569E+00  1.11692916E+01
  35   35   10     Sn   50  --   6.34533802E+01  4.90613690E+01  7.50316569E+00  1.11692916E+01
  36   36   10     Sn   50  --   6.34553732E+01  4.90615139E+01  7.50311573E+00  1.11693826E+01
  37    --   --    ??   --  --   1.65167055E-01  2.00106620E-04 -6.19975845E-02  1.99937190E-04
  38    --   --    ??   --  --   1.65167055E-01  2.00106620E-04 -6.19975845E-02  1.99937190E-04
------------------------------------------------------------------------------------------------
  Sum                            3.55431976E+03  5.54781965E+02 -1.67511144E-11  3.08000003E+02
```

critic2 took 5.1 s, reading the grids included, with 16 threads (AMD EPYC).

Then they were found with those settings in the hybrid HSE06, with no U.

```
       N       E                     dE             d eps       ncg     rms          rms(c)
DAV:   1    -0.268017199890E+03   -0.26802E+03   -0.32351E+00  1136   0.142E+01    0.772E-01
DAV:   2    -0.268070281199E+03   -0.53081E-01   -0.35931E-01  1408   0.464E+00    0.730E-01
DAV:   3    -0.268073486644E+03   -0.32054E-02   -0.24308E-02  1296   0.145E+00    0.529E-01
DAV:   4    -0.268073669421E+03   -0.18278E-03   -0.33466E-03   912   0.636E-01    0.388E-01
DAV:   5    -0.268073620322E+03    0.49099E-04   -0.59538E-04   512   0.419E-01    0.289E-01
DAV:   6    -0.268073599100E+03    0.21222E-04   -0.41273E-04   544   0.325E-01    0.217E-01
DAV:   7    -0.268073607265E+03   -0.81653E-05   -0.36745E-04   544   0.303E-01    0.161E-01
DAV:   8    -0.268073623712E+03   -0.16447E-04   -0.28611E-04   480   0.277E-01    0.120E-01
DAV:   9    -0.268073645678E+03   -0.21966E-04   -0.26495E-04   448   0.260E-01    0.887E-02
DAV:  10    -0.268073669404E+03   -0.23726E-04   -0.24283E-04   448   0.245E-01    0.665E-02
DAV:  11    -0.268073691869E+03   -0.22465E-04   -0.20869E-04   448   0.239E-01    0.489E-02
DAV:  12    -0.268073712942E+03   -0.21073E-04   -0.18830E-04   448   0.212E-01    0.368E-02
DAV:  13    -0.268073731448E+03   -0.18506E-04   -0.16039E-04   448   0.212E-01    0.271E-02
DAV:  14    -0.268073747944E+03   -0.16496E-04   -0.14308E-04   448   0.184E-01
   1 F= -.26807375E+03 E0= -.26807375E+03  d E =-.121225E-12  mag=     4.0000
```

```
* Integrated atomic properties
# Integrable properties 1 to 4
# Id   cp   ncp   Name  Z   mult     Volume            Pop             Lap          electrons
  1    1    1      O    8   --   7.67335635E+01  8.30162564E+00 -9.09871080E-02  6.01065239E+00
  2    2    2      O    8   --   7.68157172E+01  8.28506405E+00  6.33213434E-02  6.01131522E+00
  3    3    1      O    8   --   7.67336468E+01  8.30162763E+00 -9.09725318E-02  6.01065446E+00
  4    4    2      O    8   --   7.68157383E+01  8.28506832E+00  6.33640279E-02  6.01131972E+00
  5    5    3      F    9   --   1.10913948E+02  9.77037918E+00 -2.05081355E+00  7.76211297E+00
  6    6    4      F    9   --   1.04240556E+02  9.73040062E+00 -1.21616560E+00  7.76445256E+00
  7    7    5      F    9   --   1.18803798E+02  9.82310901E+00 -8.96306575E-01  7.76083803E+00
  8    8    6      F    9   --   1.21168428E+02  9.74365786E+00  4.23764999E-01  7.76115046E+00
  9    9    7      F    9   --   1.16310253E+02  9.71473550E+00 -1.83975087E+00  7.76241541E+00
  10   10   8      F    9   --   1.11996332E+02  9.91662239E+00 -2.32378886E+00  7.76458251E+00
  11   11   7      F    9   --   1.16309613E+02  9.71444975E+00 -1.83937069E+00  7.76214247E+00
  12   12   8      F    9   --   1.11984758E+02  9.91656475E+00 -2.33610243E+00  7.76450687E+00
  13   13   5      F    9   --   1.18803417E+02  9.82314833E+00 -8.96365220E-01  7.76085993E+00
  14   14   6      F    9   --   1.21168710E+02  9.74373492E+00  4.23328395E-01  7.76122886E+00
  15   15   3      F    9   --   1.10920357E+02  9.77086314E+00 -2.05133860E+00  7.76260106E+00
  16   16   4      F    9   --   1.04233256E+02  9.73059806E+00 -1.21610647E+00  7.76463911E+00
  17   17   5      F    9   --   1.18803630E+02  9.82310956E+00 -8.96127985E-01  7.76083824E+00
  18   18   4      F    9   --   1.04240731E+02  9.73040087E+00 -1.21626251E+00  7.76445390E+00
  19   19   3      F    9   --   1.10920537E+02  9.77086603E+00 -2.05118080E+00  7.76260599E+00
  20   20   8      F    9   --   1.11984877E+02  9.91656472E+00 -2.33633175E+00  7.76451126E+00
  21   21   7      F    9   --   1.16309962E+02  9.71444832E+00 -1.83929820E+00  7.76214040E+00
  22   22   6      F    9   --   1.21168725E+02  9.74373999E+00  4.23491579E-01  7.76123388E+00
  23   23   6      F    9   --   1.21168796E+02  9.74365959E+00  4.23932074E-01  7.76115293E+00
  24   24   8      F    9   --   1.11996521E+02  9.91662087E+00 -2.32360504E+00  7.76458155E+00
  25   25   4      F    9   --   1.04233286E+02  9.73059869E+00 -1.21603517E+00  7.76464017E+00
  26   26   5      F    9   --   1.18803165E+02  9.82314888E+00 -8.96525974E-01  7.76085954E+00
  27   27   7      F    9   --   1.16310094E+02  9.71473722E+00 -1.83992802E+00  7.76241299E+00
  28   28   3      F    9   --   1.10914116E+02  9.77038006E+00 -2.05071757E+00  7.76211467E+00
  29   29   9      Mn   25  --   6.54609262E+01  2.26651346E+01  5.12106516E-01  1.32674287E+01
  30   30   9      Mn   25  --   6.54651043E+01  2.26642404E+01  5.13340326E-01  1.32665265E+01
  31   31   9      Mn   25  --   6.54609727E+01  2.26651388E+01  5.12057869E-01  1.32674309E+01
  32   32   9      Mn   25  --   6.54651034E+01  2.26642346E+01  5.13366524E-01  1.32665269E+01
  33   33   10     Sn   50  --   6.28129787E+01  4.90382918E+01  7.43703691E+00  1.11462072E+01
  34   34   10     Sn   50  --   6.28115622E+01  4.90381664E+01  7.43611396E+00  1.11461412E+01
  35   35   10     Sn   50  --   6.28120460E+01  4.90382531E+01  7.43656251E+00  1.11461516E+01
  36   36   10     Sn   50  --   6.28125183E+01  4.90382165E+01  7.43653152E+00  1.11461940E+01
  37    --   --    ??   --  --   1.61019786E-01  1.81259791E-04 -5.96676907E-02  1.81858909E-04
  38    --   --    ??   --  --   1.61018215E-01  1.81254381E-04 -5.96677373E-02  1.81852469E-04
  39    --   --    ??   --  --   8.99830861E-02  1.41108601E-05  1.50983905E-02  1.44907724E-05
------------------------------------------------------------------------------------------------
  Sum                            3.55431976E+03  5.54781977E+02 -1.50305081E-11  3.08000003E+02
```

The error bar is the root of the sum of the squares of the two changes in each element's mean. It covers the settings and the choice between these two functionals, and not the choice of how to divide space.

| Element | First run (e) | Lighter settings (e) | HSE06 (e) | ± |
| --- | --- | --- | --- | --- |
| Mn | +1.721 | +1.731 | +1.733 | 0.010 |
| Sn | +2.841 | +2.831 | +2.854 | 0.025 |
| O | -0.014 | -0.014 | -0.011 | 0.003 |
| F | -0.758 | -0.758 | -0.763 | 0.005 |

Hirshfeld's rule divides space otherwise. It shares the density at each point among the atoms in proportion to their free, neutral densities, and usually gives smaller charges. Here it was applied to the smooth valence density of the first run.

```
* Integrated atomic properties
# Integrable properties 1 to 4
# Id   cp   ncp   Name  Z   mult     Volume            Pop             Lap          electrons
  1    1    1      O    8   --   7.12840299E+01  7.99518509E+00 -3.12626268E-01  5.94578143E+00
  2    2    2      O    8   --   7.15481100E+01  7.99203954E+00 -3.10072892E-01  5.94782762E+00
  3    3    1      O    8   --   7.12840299E+01  7.99520667E+00 -3.12648643E-01  5.94578054E+00
  4    4    2      O    8   --   7.15481100E+01  7.99204272E+00 -3.10074991E-01  5.94782222E+00
  5    5    3      F    9   --   6.92119329E+01  9.35983329E+00 -2.16432075E+00  7.21033943E+00
  6    6    4      F    9   --   6.66813879E+01  9.28056354E+00 -2.16770642E+00  7.21141533E+00
  7    7    5      F    9   --   7.19361495E+01  9.17525663E+00 -2.19090306E+00  7.19904192E+00
  8    8    6      F    9   --   7.22524012E+01  9.19373785E+00 -2.19439725E+00  7.20118591E+00
  9    9    7      F    9   --   7.10276902E+01  9.17530355E+00 -2.17771923E+00  7.20384844E+00
  10   10   8      F    9   --   6.92372004E+01  9.19856086E+00 -2.18628502E+00  7.20585536E+00
  11   11   7      F    9   --   7.10276902E+01  9.17504640E+00 -2.17754706E+00  7.20358554E+00
  12   12   8      F    9   --   6.92372004E+01  9.19844296E+00 -2.18615657E+00  7.20573810E+00
  13   13   5      F    9   --   7.19361495E+01  9.17521370E+00 -2.19108994E+00  7.19899845E+00
  14   14   6      F    9   --   7.22524012E+01  9.19378552E+00 -2.19457778E+00  7.20123243E+00
  15   15   3      F    9   --   6.92119329E+01  9.36028557E+00 -2.16451689E+00  7.21079340E+00
  16   16   4      F    9   --   6.66813879E+01  9.28071093E+00 -2.16752644E+00  7.21156704E+00
  17   17   5      F    9   --   7.19361495E+01  9.17525382E+00 -2.19090437E+00  7.19903690E+00
  18   18   4      F    9   --   6.66813879E+01  9.28056198E+00 -2.16770193E+00  7.21141200E+00
  19   19   3      F    9   --   6.92119329E+01  9.36028644E+00 -2.16451607E+00  7.21079006E+00
  20   20   8      F    9   --   6.92372004E+01  9.19843738E+00 -2.18615282E+00  7.20573637E+00
  21   21   7      F    9   --   7.10276902E+01  9.17504576E+00 -2.17754826E+00  7.20358368E+00
  22   22   6      F    9   --   7.22524012E+01  9.19378751E+00 -2.19457891E+00  7.20122958E+00
  23   23   6      F    9   --   7.22524012E+01  9.19373796E+00 -2.19439679E+00  7.20118658E+00
  24   24   8      F    9   --   6.92372004E+01  9.19856189E+00 -2.18628470E+00  7.20585710E+00
  25   25   4      F    9   --   6.66813879E+01  9.28071244E+00 -2.16752495E+00  7.21156851E+00
  26   26   5      F    9   --   7.19361495E+01  9.17521340E+00 -2.19108537E+00  7.19899940E+00
  27   27   7      F    9   --   7.10276902E+01  9.17530670E+00 -2.17772072E+00  7.20385033E+00
  28   28   3      F    9   --   6.92119329E+01  9.35983757E+00 -2.16432033E+00  7.21034194E+00
  29   29   9      Mn   25  --   1.84076788E+02  2.43037587E+01  5.50220044E+00  1.45804578E+01
  30   30   9      Mn   25  --   1.84076788E+02  2.43025957E+01  5.50265426E+00  1.45793266E+01
  31   31   9      Mn   25  --   1.84076788E+02  2.43037588E+01  5.50220180E+00  1.45804556E+01
  32   32   9      Mn   25  --   1.84076788E+02  2.43026004E+01  5.50266279E+00  1.45793204E+01
  33   33   10     Sn   50  --   2.12740320E+02  9.42476737E+01  7.89036587E+00  1.32415136E+01
  34   34   10     Sn   50  --   2.12740320E+02  9.42476599E+01  7.89022753E+00  1.32415084E+01
  35   35   10     Sn   50  --   2.12740320E+02  9.42476579E+01  7.89022577E+00  1.32415069E+01
  36   36   10     Sn   50  --   2.12740320E+02  9.42476761E+01  7.89036596E+00  1.32415073E+01
------------------------------------------------------------------------------------------------
  Sum                            3.55431976E+03  7.27711339E+02 -1.13999388E-09  3.08000002E+02
```

critic2 took 19.8 s, reading the grids included, with 16 threads (AMD EPYC).

| Element | Valence | Mean N | Hirshfeld charge (e) | Bader charge (e) |
| --- | --- | --- | --- | --- |
| Mn | 15 | 14.580 | +0.420 | +1.721 |
| Sn | 14 | 13.242 | +0.758 | +2.841 |
| O | 6 | 5.947 | +0.053 | -0.014 |
| F | 7 | 7.205 | -0.205 | -0.758 |

The nominal charges are oxidation states that were assumed with the composition, and not calculated, so they need not be this structure's. Against them the mean Bader charges are Mn +1.72 for +4 (43%), Sn +2.84 for +4 (71%), O -0.01 for -2 (1%) and F -0.76 for -1 (76%).

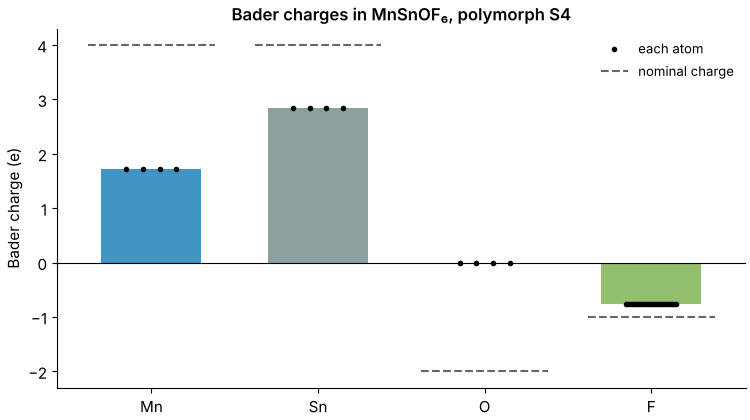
The Bader charge of each atom (dots) and each element's mean (bars), with the assumed nominal charges (dashed).

Neighbours are pairs with no third atom in the sphere that they span, and within 1.2 times either atom's nearest distance, with each distance scaled by the two covalent radii. A contact with under a fifth of the density of the densest one between the same elements is left out, as is one whose line dips twice. Along each pair's straight line the density of all electrons was interpolated, and its least value found. That lies close to the bond critical point of an unbent bond. It is low where closed shells touch, and higher where electrons are shared. Its place divides the distance into two radii.

| Pair | Distance (Å) | In the cell | Least density (e/Å³) | First radius (Å) | Second radius (Å) |
| --- | --- | --- | --- | --- | --- |
| O2–O2 | 1.203 | 1 | 3.781 | 0.60 | 0.60 |
| O1–O1 | 1.204 | 1 | 3.781 | 0.60 | 0.60 |
| Sn–F4 | 1.968 | 4 | 0.737 | 1.02 | 0.94 |
| Sn–F3 | 1.969 | 4 | 0.737 | 1.02 | 0.95 |
| Sn–F6 | 1.977 | 4 | 0.721 | 1.03 | 0.95 |
| Sn–F5 | 1.979 | 4 | 0.719 | 1.03 | 0.95 |
| Sn–F2 | 1.986 | 4 | 0.707 | 1.03 | 0.95 |
| Sn–F1 | 1.989 | 4 | 0.703 | 1.03 | 0.95 |
| Mn–F4 | 2.083 | 4 | 0.389 | 1.04 | 1.04 |
| Mn–F3 | 2.085 | 4 | 0.390 | 1.04 | 1.04 |
| Mn–F6 | 2.099 | 4 | 0.376 | 1.05 | 1.05 |
| Mn–F5 | 2.103 | 4 | 0.373 | 1.05 | 1.05 |
| Mn–F2 | 2.122 | 4 | 0.356 | 1.06 | 1.06 |
| Mn–F1 | 2.126 | 4 | 0.353 | 1.06 | 1.06 |

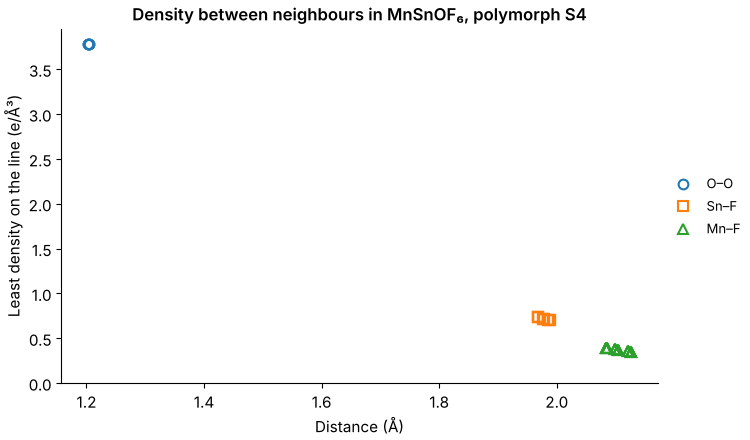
The least electron density on the straight line between each pair of neighbours, against their distance.

This is the density in e/Å³ along the densest contact of each pair of elements, against the share of the way from the first atom to the second.

| Share | O–O, 1.20 Å | Sn–F, 1.97 Å | Mn–F, 2.08 Å |
| --- | --- | --- | --- |
| 0.15 | 15.5 | 35.2 | 21 |
| 0.20 | 7.27 | 23 | 13 |
| 0.25 | 5.63 | 13.3 | 6.6 |
| 0.30 | 4.96 | 6.59 | 3.12 |
| 0.35 | 4.45 | 3.15 | 1.49 |
| 0.40 | 4.08 | 1.6 | 0.765 |
| 0.45 | 3.86 | 0.96 | 0.469 |
| 0.50 | 3.78 | 0.749 | 0.391 |
| 0.55 | 3.86 | 0.777 | 0.449 |
| 0.60 | 4.08 | 1 | 0.642 |
| 0.65 | 4.45 | 1.47 | 1.04 |
| 0.70 | 4.96 | 2.29 | 1.78 |
| 0.75 | 5.63 | 3.69 | 3.1 |
| 0.80 | 7.27 | 5.96 | 5.37 |
| 0.85 | 15.5 | 9.16 | 8.79 |

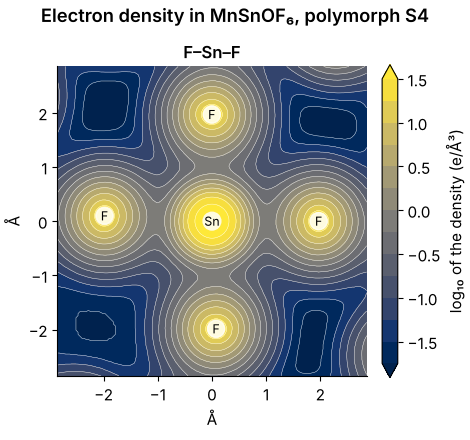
The density of all electrons in a plane through F–Sn–F, with contours a quarter of a decade apart. Atoms within 0.35 Å of a plane are labelled.

The electron localisation function, ELF, is near 1 where electrons pair, 0.5 in a uniform gas, and near 0 between closed shells. It was found from the smooth valence orbitals, as the mean of the two spins', on a grid of 48×48×50 points, so it is only qualitative near a nucleus, and means nothing inside the cores. These are its values along the same lines.

| Share | O–O | Sn–F | Mn–F |
| --- | --- | --- | --- |
| 0.25 | 0.47 | 0.03 | 0.71 |
| 0.30 | 0.58 | 0.09 | 0.62 |
| 0.35 | 0.69 | 0.16 | 0.42 |
| 0.40 | 0.76 | 0.21 | 0.19 |
| 0.45 | 0.80 | 0.21 | 0.07 |
| 0.50 | 0.82 | 0.23 | 0.10 |
| 0.55 | 0.80 | 0.33 | 0.26 |
| 0.60 | 0.76 | 0.53 | 0.49 |
| 0.65 | 0.69 | 0.72 | 0.71 |
| 0.70 | 0.58 | 0.81 | 0.81 |
| 0.75 | 0.47 | 0.79 | 0.82 |

| Pair | Mean ELF where the density is least |
| --- | --- |
| O–O | 0.82 |
| Sn–F | 0.25 |
| Mn–F | 0.10 |

Its maxima above 0.6 that lie over 0.45 Å from every nucleus mark bonding pairs, lone pairs, or the closed outer shell of an anion or a cation. One this close to a heavy atom can lie inside its core. In a void with almost no density the function is unreliable. Those over 0.5 Å beyond the nearest atom's covalent radius aren't listed. This is the highest beside each site.

| Nearest site | ELF | Fractional position | Distance (Å) | Next nearest | Its distance (Å) |
| --- | --- | --- | --- | --- | --- |
| O1 | 0.90 | 0.625 0.458 0.540 | 0.62 | O1 | 1.67 |
| O2 | 0.90 | 0.458 0.875 0.540 | 0.62 | O2 | 1.68 |
| F3 | 0.86 | 0.000 0.146 0.200 | 0.55 | Sn | 2.16 |
| F5 | 0.85 | 0.146 0.500 0.720 | 0.55 | Sn | 2.19 |
| F2 | 0.85 | 0.500 0.333 0.200 | 0.56 | Mn | 2.15 |
| F6 | 0.85 | 0.333 0.000 0.200 | 0.53 | Sn | 2.17 |
| F1 | 0.85 | 0.833 0.292 0.500 | 0.57 | Mn | 2.13 |
| F4 | 0.85 | 0.312 0.792 0.000 | 0.57 | Sn | 2.08 |
| Mn | 0.72 | 0.708 0.708 0.260 | 0.46 | F2 | 1.78 |

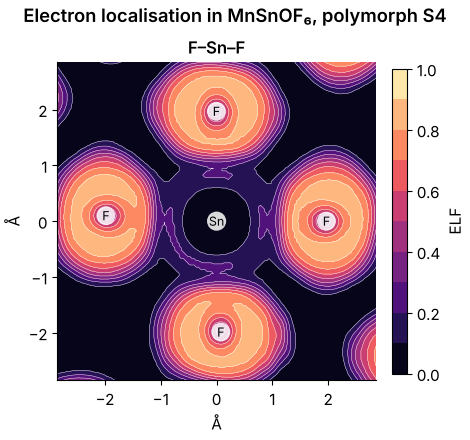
The electron localisation function of the valence electrons in a plane through F–Sn–F. Atoms within 0.35 Å of a plane are labelled, and values inside their cores mean nothing. Any specks or ragged edges where the density is low are numerical noise.

VASP averages an electron's electrostatic energy in the smooth density over a small sphere round each nucleus. Between atoms of one element, a lower energy tends to bind the core electrons more tightly. It isn't a core level, which also feels exchange and correlation, and the true shape of the atom's own shells inside its sphere. So calculated core levels can split by more or less. These are VASP's values in eV, with the atoms in order of atomic number.

```
 average (electrostatic) potential at core
       1-125.8713       2-125.8214       3-125.8714       4-125.8215       5-121.2113
       6-121.2147       7-121.1470       8-121.1075       9-121.1996      10-121.1917
      11-121.2006      12-121.1975      13-121.1525      14-121.1095      15-121.2055
      16-121.2148      17-121.1470      18-121.2147      19-121.2055      20-121.1976
      21-121.2006      22-121.1096      23-121.1074      24-121.1916      25-121.2147
      26-121.1524      27-121.1996      28-121.2114      29 -96.4745      30 -96.5021
      31 -96.4744      32 -96.5021      33 -85.2316      34 -85.2338      35 -85.2338
      36 -85.2317
```

| Site | Energy at the core (eV) | Below the element's mean (eV) | Madelung potential of the Bader charges (V) | Of the nominal charges (V) |
| --- | --- | --- | --- | --- |
| Mn | -96.488 | 0.00 | -17.83 | -35.68 |
| Sn | -85.233 | 0.00 | -26.35 | -37.06 |
| O1 | -125.871 | +0.02 | -0.91 | -7.37 |
| O2 | -125.821 | -0.02 | -1.04 | -7.60 |
| F1 | -121.208 | +0.03 | +10.25 | +10.92 |
| F2 | -121.215 | +0.04 | +10.21 | +9.47 |
| F3 | -121.150 | -0.03 | +9.87 | +20.10 |
| F4 | -121.108 | -0.07 | +9.84 | +19.74 |
| F5 | -121.200 | +0.02 | +10.11 | +16.03 |
| F6 | -121.195 | +0.02 | +10.04 | +14.17 |

The Madelung potentials are Ewald sums over point charges at the other nuclei. A higher one binds electrons more tightly, but it leaves out the atom's own charge and the shapes of its neighbours, so it need not follow small shifts. Their energy, E = ½ Σ qV, is -8.40 eV per atom with the Bader charges and -20.36 with the nominal ones.

## Thermal expansion and heat capacity of polymorph S4

The phonons here are calculated in the learned interatomic potential that was used for the structure search.

A harmonic crystal doesn't expand. A real one does because its frequencies change with strain, so that straining it can lower the phonons' free energy at the cost of some elastic energy. Two routes are taken. The first expands to first order about the static structure, which gives every direction. The second finds the least of the free energy over several volumes, which also gives the bulk modulus against temperature, but it keeps the static shape of the cell at each volume. Neither includes the change of frequency that the phonons' own amplitudes bring.

### Polymorph S4

The structure (P222, 36 atoms) was taken from DFT and relaxed again in the learned potential, since phonons need a structure at rest in the forces that are used. Its volume went from 14.630 to 14.672 Å³ per atom, a change of 0.3%, and the furthest that an atom moved within the cell was 0.066 Å. The conventional cell is then a = 8.063, b = 8.072 and c = 8.116 Å, with α = 90.0°, β = 90.0° and γ = 90.0°.

The force constants come from moving each of the 36 atoms of the primitive cell by ±0.02 Å along three axes, in a supercell of 3024 atoms whose shortest repeat is 37.0 Å. On a mesh of 8×8×8 wave vectors, which avoids Γ, the frequencies reach 49.12 THz and average 8.73 THz. The lowest is 0.44 THz, so none is imaginary.

The mesh's modes are spread as follows, per atom of the crystal. Each mode is divided among the elements by their shares of its kinetic energy.

| Frequency (THz) | All | O | F | Mn | Sn |
| --- | --- | --- | --- | --- | --- |
| 0.00 to 1.64 | 0.0497 | 0.0026 | 0.0205 | 0.0082 | 0.0185 |
| 1.64 to 3.27 | 0.4693 | 0.0543 | 0.2897 | 0.0307 | 0.0945 |
| 3.27 to 4.91 | 0.4577 | 0.1130 | 0.2666 | 0.0329 | 0.0452 |
| 4.91 to 6.55 | 0.6036 | 0.0699 | 0.3619 | 0.1519 | 0.0199 |
| 6.55 to 8.19 | 0.4451 | 0.0344 | 0.3237 | 0.0442 | 0.0428 |
| 8.19 to 9.82 | 0.2524 | 0.0035 | 0.1290 | 0.0619 | 0.0580 |
| 13.10 to 14.74 | 0.1111 | 0.0000 | 0.1095 | 0.0003 | 0.0012 |
| 14.74 to 16.37 | 0.1098 | 0.0000 | 0.1063 | 0.0005 | 0.0029 |
| 16.37 to 18.01 | 0.2261 | 0.0000 | 0.1911 | 0.0005 | 0.0345 |
| 18.01 to 19.65 | 0.2041 | 0.0000 | 0.1873 | 0.0019 | 0.0149 |
| 19.65 to 21.29 | 0.0155 | 0.0000 | 0.0144 | 0.0002 | 0.0009 |
| 47.49 to 49.12 | 0.0556 | 0.0556 | 0.0000 | 0.0000 | 0.0000 |

#### Heat capacity and entropy

With x = hν/kT, a mode adds k·x²eˣ/(eˣ − 1)² to the heat capacity, k[x/(eˣ − 1) − ln(1 − e⁻ˣ)] to the entropy, and hν/2 + kT ln(1 − e⁻ˣ) to the free energy. These are averaged over the mesh, and given per atom. The mean square frequency is 134.84 THz², which corresponds to a Debye temperature of (h/k)·√(5⟨ν²⟩/3) = 719 K.

| T (K) | Free energy (meV) | Energy (meV) | Entropy (k) | Cv (k) | Cv (J/(g K)) |
| --- | --- | --- | --- | --- | --- |
| 0 | 54.18 | 54.18 | 0.0000 | 0.0000 | 0.0000 |
| 30 | 54.13 | 54.34 | 0.0832 | 0.2258 | 0.0556 |
| 40 | 54.02 | 54.61 | 0.1718 | 0.4013 | 0.0989 |
| 50 | 53.83 | 55.04 | 0.2813 | 0.5882 | 0.1450 |
| 75 | 52.88 | 56.80 | 0.6059 | 1.0310 | 0.2541 |
| 100 | 51.20 | 59.41 | 0.9530 | 1.3826 | 0.3407 |
| 125 | 48.78 | 62.69 | 1.2915 | 1.6497 | 0.4066 |
| 150 | 45.65 | 66.48 | 1.6114 | 1.8576 | 0.4578 |
| 200 | 37.43 | 75.18 | 2.1901 | 2.1588 | 0.5320 |
| 250 | 26.88 | 84.94 | 2.6950 | 2.3608 | 0.5818 |
| 300 | 14.30 | 95.43 | 3.1385 | 2.5002 | 0.6162 |
| 350 | −0.09 | 106.43 | 3.5317 | 2.5991 | 0.6405 |
| 400 | −16.08 | 117.79 | 3.8837 | 2.6715 | 0.6584 |
| 450 | −33.51 | 129.42 | 4.2017 | 2.7259 | 0.6718 |
| 500 | −52.25 | 141.26 | 4.4912 | 2.7679 | 0.6821 |
| 600 | −93.21 | 165.39 | 5.0015 | 2.8276 | 0.6969 |
| 700 | −138.24 | 189.94 | 5.4405 | 2.8672 | 0.7066 |
| 800 | −186.82 | 214.77 | 5.8253 | 2.8947 | 0.7134 |
| 900 | −238.52 | 239.81 | 6.1675 | 2.9147 | 0.7183 |
| 1000 | −293.01 | 264.99 | 6.4753 | 2.9295 | 0.7220 |

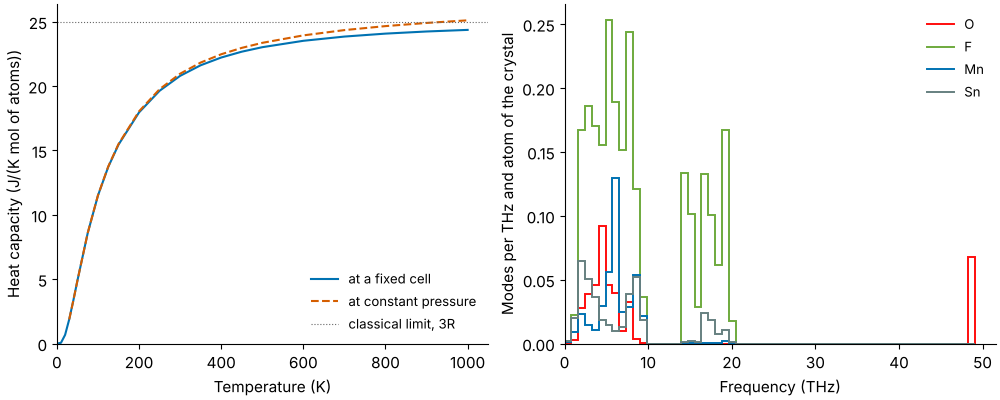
The lattice's heat capacity in S4 (left), and the density of the phonons from which it comes, divided among the elements by their shares of each mode's kinetic energy (right).

#### Stiffness

The cell was strained by ±0.6% in each of the six Voigt directions, with shears as engineering strains, and its atoms were relaxed each time. x, y and z are the Cartesian axes in which the conventional cell's unit vectors are a = (1.000, 0.000, 0.000), b = (0.000, 1.000, 0.000), c = (0.000, 0.000, 1.000). Stresses are in GPa, and positive in tension.

| Strain | xx | yy | zz | yz | xz | xy | Energy (meV/atom) | Largest shift (Å) |
| --- | --- | --- | --- | --- | --- | --- | --- | --- |
| +xx | 0.691 | −0.073 | 0.062 | 0.000 | 0.000 | 0.000 | 0.191 | 0.031 |
| −xx | −0.704 | 0.094 | −0.047 | 0.000 | 0.000 | 0.000 | 0.193 | 0.032 |
| +yy | −0.067 | 0.727 | 0.109 | 0.000 | 0.000 | 0.000 | 0.199 | 0.030 |
| −yy | 0.101 | −0.712 | −0.093 | 0.000 | 0.000 | 0.000 | 0.197 | 0.035 |
| +zz | 0.062 | 0.101 | 0.945 | 0.000 | 0.000 | 0.000 | 0.264 | 0.014 |
| −zz | −0.046 | −0.105 | −1.020 | 0.000 | 0.000 | 0.000 | 0.277 | 0.017 |
| +yz | 0.000 | 0.000 | 0.000 | 0.096 | 0.000 | 0.000 | 0.029 | 0.006 |
| −yz | 0.000 | 0.000 | 0.000 | −0.096 | 0.000 | 0.000 | 0.029 | 0.006 |
| +xz | 0.000 | 0.000 | 0.000 | 0.000 | 0.095 | 0.000 | 0.028 | 0.009 |
| −xz | 0.000 | 0.000 | 0.000 | 0.000 | −0.095 | 0.000 | 0.028 | 0.009 |
| +xy | 0.000 | 0.000 | 0.001 | 0.000 | 0.000 | 0.091 | 0.027 | 0.006 |
| −xy | 0.000 | 0.000 | 0.001 | 0.000 | 0.000 | −0.091 | 0.027 | 0.006 |

Each column of the stiffness is the difference between two such stresses over 0.012. So C₁₁ = (0.691 − (−0.704))/0.012 = 116.3 GPa. Making the matrix symmetric and giving it the relaxed structure's symmetry changes no entry by more than 0.2 GPa.

| C (GPa) | xx | yy | zz | yz | xz | xy |
| --- | --- | --- | --- | --- | --- | --- |
| xx | 116.3 | −13.9 | 9.0 | 0.0 | 0.0 | 0.0 |
| yy | −13.9 | 119.9 | 17.0 | 0.0 | 0.0 | 0.0 |
| zz | 9.0 | 17.0 | 163.8 | 0.0 | 0.0 | 0.0 |
| yz | 0.0 | 0.0 | 0.0 | 16.0 | 0.0 | 0.0 |
| xz | 0.0 | 0.0 | 0.0 | 0.0 | 15.8 | 0.0 |
| xy | 0.0 | 0.0 | 0.0 | 0.0 | 0.0 | 15.1 |

Its least eigenvalue is 15.1 GPa, so it resists every strain. Its inverse is the compliance S, and one over the sum of S's upper left nine entries is the static bulk modulus under even pressure, 44.0 GPa.

#### Grüneisen parameters

The force constants were calculated again in each of the twelve strained cells. A mode with eigenvector e and angular frequency ω then has γᵢ = −⟨e|∂D/∂εᵢ|e⟩/(2ω²) = −∂ln ω/∂εᵢ, where D is the dynamical matrix, and its volume parameter is the mean of γ along x, y and z. The optical modes at Γ are these. Each tensor is given the relaxed structure's symmetry, since a supercell can have less. Modes within 0.005 THz share their mean. No separate long-range electric term is added to the phonons, so the splitting of longitudinal from transverse optical modes is missing at Γ and rough near it.

| Mode | THz | Mostly | γ xx | γ yy | γ zz | γ volume |
| --- | --- | --- | --- | --- | --- | --- |
| 4 | 1.48 | F 42% | −1.56 | −0.94 | −2.08 | −1.52 |
| 5 | 1.58 | Sn 42% | −2.58 | 0.33 | −0.49 | −0.92 |
| 6 | 1.60 | F 51% | 0.64 | −2.29 | −7.78 | −3.14 |
| 7 | 1.66 | Sn 43% | 1.68 | −2.32 | −0.21 | −0.28 |
| 8 | 1.70 | Sn 43% | 0.56 | −2.08 | 1.17 | −0.12 |
| 9 | 1.75 | F 98% | 4.51 | −2.85 | −14.52 | −4.29 |
| 10 | 1.84 | Sn 43% | −0.14 | −0.14 | −0.50 | −0.26 |
| 11 | 1.94 | F 82% | 2.69 | −5.00 | −10.14 | −4.15 |
| 12 | 2.24 | F 73% | −2.18 | −1.35 | −4.30 | −2.61 |
| 13 | 2.50 | F 91% | −1.56 | 1.27 | −3.52 | −1.27 |
| 14 | 2.55 | Sn 50% | −0.81 | 0.90 | −1.75 | −0.55 |
| 15 | 2.63 | F 66% | 3.51 | 3.27 | 2.12 | 2.97 |
| 16 | 2.65 | Sn 53% | 0.16 | −1.28 | −0.30 | −0.47 |
| 17 | 2.73 | F 48% | −0.72 | −0.17 | −1.10 | −0.66 |
| 18 | 2.85 | F 56% | 6.71 | 3.83 | 5.11 | 5.22 |
| 19 | 2.96 | O 50% | 4.97 | 3.09 | 0.37 | 2.81 |
| 20 | 3.04 | F 75% | 5.30 | 4.15 | 2.83 | 4.09 |
| 21 | 3.16 | F 50% | 2.53 | 1.70 | 0.58 | 1.61 |
| 22 | 3.23 | F 94% | 5.72 | 4.62 | 1.37 | 3.90 |
| 23 | 3.35 | O 46% | 1.07 | −0.21 | 0.67 | 0.51 |
| 24 | 3.64 | O 48% | 0.94 | 1.15 | 0.66 | 0.92 |
| 25 | 3.73 | F 95% | 1.40 | 2.11 | −0.55 | 0.99 |
| 26 | 4.18 | F 55% | 1.61 | 0.79 | 0.79 | 1.06 |
| 27 | 4.26 | O 44% | 1.56 | −0.19 | 0.49 | 0.62 |
| 28 | 4.37 | F 54% | 0.31 | 1.11 | −0.26 | 0.38 |
| 29 | 4.38 | F 66% | 0.95 | 1.27 | 0.18 | 0.80 |
| 30 | 4.41 | F 68% | 0.72 | 1.69 | 0.94 | 1.12 |
| 31 | 4.46 | F 66% | 0.95 | 1.82 | 0.05 | 0.94 |
| 32 | 4.58 | F 66% | 1.04 | 0.22 | −0.07 | 0.40 |
| 33 | 4.58 | F 52% | 1.75 | 1.38 | 0.64 | 1.25 |
| 34 | 4.70 | F 78% | 0.70 | −0.60 | −0.70 | −0.20 |
| 35 | 4.79 | F 65% | 2.07 | 2.43 | 1.53 | 2.01 |
| 36 | 4.90 | F 59% | 0.59 | 1.42 | −0.64 | 0.46 |
| 37 | 4.93 | F 87% | −0.35 | −0.35 | −1.16 | −0.62 |
| 38 | 4.96 | F 79% | −0.56 | 0.06 | −0.85 | −0.45 |
| 39 | 5.00 | F 75% | 1.23 | −0.66 | 0.80 | 0.46 |
| 40 | 5.15 | F 61% | 1.07 | −1.42 | 0.52 | 0.06 |
| 41 | 5.15 | F 71% | 1.07 | −1.42 | 0.52 | 0.06 |
| 42 | 5.18 | F 97% | −0.78 | −0.36 | 0.19 | −0.32 |
| 43 | 5.48 | F 66% | 0.39 | 0.23 | 0.92 | 0.52 |
| 44 | 5.54 | F 61% | −0.77 | 1.40 | 2.69 | 1.11 |
| 45 | 5.64 | F 59% | −0.25 | 0.33 | 5.95 | 2.01 |
| 46 | 5.72 | F 65% | −0.06 | 0.81 | 0.57 | 0.44 |
| 47 | 5.72 | F 70% | −0.06 | 0.81 | 0.57 | 0.44 |
| 48 | 5.75 | F 60% | 0.44 | −0.38 | 1.80 | 0.62 |
| 49 | 5.76 | F 57% | 0.44 | −0.38 | 1.80 | 0.62 |
| 50 | 5.87 | F 73% | 2.35 | −0.98 | 0.97 | 0.78 |
| 51 | 5.88 | F 76% | 1.13 | 3.20 | −0.24 | 1.37 |
| 52 | 5.90 | F 71% | 1.90 | 1.48 | 0.23 | 1.21 |
| 53 | 5.95 | F 72% | 0.80 | 1.94 | −0.09 | 0.88 |
| 54 | 5.96 | F 58% | 0.80 | 1.94 | −0.09 | 0.88 |
| 55 | 6.06 | F 77% | 3.92 | 0.90 | 0.11 | 1.64 |
| 56 | 6.09 | F 68% | 1.33 | 1.75 | 0.03 | 1.04 |
| 57 | 6.33 | F 47% | 1.41 | 0.21 | 1.39 | 1.00 |
| 58 | 6.33 | F 69% | 1.41 | 0.21 | 1.39 | 1.00 |
| 59 | 6.71 | F 96% | 0.47 | 0.19 | −0.67 | 0.00 |
| 60 | 6.97 | F 83% | 0.70 | 0.68 | −1.00 | 0.13 |
| 61 | 7.00 | F 93% | 1.02 | 1.09 | 0.81 | 0.97 |
| 62 | 7.19 | F 80% | 0.79 | 0.48 | 0.74 | 0.67 |
| 63 | 7.32 | F 78% | 0.08 | 0.56 | 0.00 | 0.21 |
| 64 | 7.52 | F 69% | 0.73 | 1.09 | 1.11 | 0.98 |
| 65 | 7.68 | F 100% | 0.29 | 0.28 | −0.13 | 0.15 |
| 66 | 7.82 | F 82% | 0.44 | 0.49 | −0.06 | 0.29 |
| 67 | 7.91 | F 100% | 0.60 | 0.58 | 0.38 | 0.52 |
| 68 | 7.96 | F 100% | 0.67 | 0.58 | 0.49 | 0.58 |
| 69 | 8.06 | F 83% | 1.36 | 1.01 | 1.11 | 1.16 |
| 70 | 8.10 | F 73% | 0.50 | 1.03 | 0.65 | 0.73 |
| 71 | 8.17 | Sn 35% | 0.05 | −0.21 | 4.14 | 1.33 |
| 72 | 8.23 | Mn 35% | 1.64 | 1.39 | −0.33 | 0.90 |
| 73 | 8.23 | Sn 33% | 1.64 | 1.39 | −0.33 | 0.90 |
| 74 | 8.44 | F 37% | 2.23 | −0.71 | 1.38 | 0.97 |
| 75 | 8.52 | Mn 35% | −0.58 | 1.68 | 2.15 | 1.08 |
| 76 | 8.61 | Mn 35% | −0.67 | 1.76 | 1.12 | 0.74 |
| 77 | 8.75 | Mn 35% | −0.45 | 4.12 | −0.43 | 1.08 |
| 78 | 8.78 | F 35% | 3.74 | −0.45 | −0.44 | 0.95 |
| 79 | 8.86 | F 35% | 1.27 | −0.50 | 2.19 | 0.99 |
| 80 | 9.63 | F 43% | 0.70 | −0.36 | 2.11 | 0.82 |
| 81 | 9.74 | F 42% | −0.48 | 3.08 | −0.54 | 0.69 |
| 82 | 9.83 | F 44% | 2.19 | −0.35 | 0.73 | 0.86 |
| 83 | 14.15 | F 99% | 1.34 | −0.06 | 1.99 | 1.09 |
| 84 | 14.16 | F 99% | 0.77 | 0.25 | 2.45 | 1.15 |
| 85 | 14.18 | F 99% | −0.24 | 1.47 | 2.15 | 1.13 |
| 86 | 14.22 | F 100% | 1.26 | 1.09 | 0.43 | 0.93 |
| 87 | 14.22 | F 100% | 0.82 | 1.45 | 0.56 | 0.94 |
| 88 | 16.59 | F 92% | −0.17 | 0.14 | 2.72 | 0.90 |
| 89 | 16.60 | F 93% | 1.97 | −0.46 | 0.32 | 0.61 |
| 90 | 16.62 | F 91% | 0.65 | 0.23 | 1.26 | 0.71 |
| 91 | 17.12 | F 84% | 0.91 | 0.01 | 1.41 | 0.78 |
| 92 | 17.16 | F 86% | 0.22 | 0.32 | 2.26 | 0.93 |
| 93 | 17.19 | F 86% | 1.72 | −0.16 | 0.43 | 0.66 |
| 94 | 17.27 | F 85% | −0.48 | 2.24 | 0.27 | 0.68 |
| 95 | 17.28 | F 84% | −0.47 | 2.20 | 0.31 | 0.68 |
| 96 | 17.29 | F 84% | −0.44 | 2.25 | 0.25 | 0.69 |
| 97 | 17.36 | F 83% | −0.41 | 2.19 | 0.26 | 0.68 |
| 98 | 17.49 | F 93% | 0.60 | 1.01 | 0.14 | 0.58 |
| 99 | 17.54 | F 86% | 0.47 | 0.33 | 2.10 | 0.97 |
| 100 | 17.60 | F 83% | 1.07 | −0.05 | 1.62 | 0.88 |
| 101 | 17.92 | F 91% | 1.55 | −0.27 | 0.74 | 0.67 |
| 102 | 17.99 | F 92% | 0.47 | 0.26 | 2.48 | 1.07 |
| 103 | 19.09 | F 99% | 0.53 | 0.45 | 0.59 | 0.52 |
| 104 | 19.13 | F 99% | 0.07 | 0.69 | 1.34 | 0.70 |
| 105 | 19.21 | F 99% | 0.69 | 0.05 | 1.31 | 0.68 |
| 106 | 19.62 | F 99% | 0.41 | 0.42 | 1.05 | 0.63 |
| 107 | 48.93 | O 100% | −0.01 | 0.03 | 0.07 | 0.03 |
| 108 | 49.12 | O 100% | 0.08 | −0.02 | 0.07 | 0.05 |

Over the whole mesh, with the branches numbered by frequency at each wave vector:

| Branch | Range (THz) | Mean γ | Its standard deviation | Heat capacity at 300 K (k) | Mostly |
| --- | --- | --- | --- | --- | --- |
| 1 | 0.44 to 2.08 | −1.04 | 0.74 | 0.996 | F 47% |
| 2 | 0.47 to 2.14 | −0.65 | 0.77 | 0.995 | F 49% |
| 3 | 0.58 to 2.18 | −0.91 | 0.94 | 0.993 | F 52% |
| 4 | 1.37 to 2.26 | −1.06 | 0.74 | 0.993 | F 56% |
| 5 | 1.62 to 2.33 | −1.01 | 0.95 | 0.992 | F 59% |
| 6 | 1.66 to 2.43 | −0.94 | 1.23 | 0.991 | F 59% |
| 7 | 1.72 to 2.49 | −0.67 | 1.06 | 0.990 | F 62% |
| 8 | 1.76 to 2.54 | −0.39 | 0.85 | 0.989 | F 58% |
| 9 | 1.79 to 2.55 | −0.28 | 0.98 | 0.989 | F 61% |
| 10 | 1.89 to 2.67 | 0.08 | 0.89 | 0.988 | F 59% |
| 11 | 1.96 to 2.70 | 0.21 | 0.80 | 0.987 | F 61% |
| 12 | 2.25 to 2.77 | 0.55 | 0.95 | 0.986 | F 62% |
| 13 | 2.40 to 2.84 | 0.72 | 0.82 | 0.985 | F 64% |
| 14 | 2.52 to 2.97 | 0.74 | 0.72 | 0.984 | F 65% |
| 15 | 2.62 to 3.02 | 0.99 | 0.70 | 0.983 | F 66% |
| 16 | 2.70 to 3.12 | 1.19 | 0.87 | 0.982 | F 64% |
| 17 | 2.74 to 3.23 | 1.25 | 0.74 | 0.981 | F 65% |
| 18 | 2.89 to 3.33 | 0.85 | 0.73 | 0.979 | F 65% |
| 19 | 3.00 to 3.45 | 0.92 | 0.72 | 0.978 | F 67% |
| 20 | 3.06 to 3.56 | 1.15 | 0.57 | 0.976 | F 65% |
| 21 | 3.15 to 3.59 | 1.27 | 0.61 | 0.975 | F 66% |
| 22 | 3.31 to 3.66 | 1.25 | 0.52 | 0.974 | F 66% |
| 23 | 3.35 to 3.76 | 1.23 | 0.61 | 0.973 | F 67% |
| 24 | 3.58 to 3.90 | 1.28 | 0.51 | 0.971 | F 65% |
| 25 | 3.68 to 4.03 | 1.29 | 0.49 | 0.969 | F 64% |
| 26 | 3.85 to 4.21 | 0.83 | 0.30 | 0.967 | F 58% |
| 27 | 3.90 to 4.28 | 0.46 | 0.44 | 0.965 | F 56% |
| 28 | 4.06 to 4.44 | 0.69 | 0.26 | 0.962 | F 52% |
| 29 | 4.14 to 4.53 | 0.73 | 0.27 | 0.960 | F 54% |
| 30 | 4.40 to 4.64 | 0.80 | 0.24 | 0.958 | F 44% |
| 31 | 4.44 to 4.69 | 0.93 | 0.49 | 0.957 | F 47% |
| 32 | 4.51 to 4.76 | 0.90 | 0.39 | 0.955 | F 48% |
| 33 | 4.63 to 4.84 | 1.07 | 0.65 | 0.954 | F 52% |
| 34 | 4.70 to 4.90 | 1.24 | 0.81 | 0.952 | F 54% |
| 35 | 4.78 to 5.05 | 0.65 | 0.56 | 0.951 | F 64% |
| 36 | 4.83 to 5.13 | 0.52 | 0.45 | 0.949 | F 65% |
| 37 | 4.94 to 5.17 | 0.34 | 0.41 | 0.948 | F 71% |
| 38 | 5.02 to 5.22 | 0.37 | 0.29 | 0.947 | F 70% |
| 39 | 5.04 to 5.35 | 0.29 | 0.24 | 0.945 | F 73% |
| 40 | 5.10 to 5.47 | 0.22 | 0.23 | 0.943 | F 75% |
| 41 | 5.16 to 5.53 | 0.35 | 0.20 | 0.942 | F 73% |
| 42 | 5.22 to 5.65 | 0.53 | 0.19 | 0.940 | F 71% |
| 43 | 5.40 to 5.69 | 0.73 | 0.21 | 0.938 | F 65% |
| 44 | 5.45 to 5.73 | 0.74 | 0.22 | 0.936 | F 64% |
| 45 | 5.54 to 5.77 | 0.81 | 0.20 | 0.935 | F 63% |
| 46 | 5.61 to 5.82 | 0.79 | 0.21 | 0.934 | F 64% |
| 47 | 5.64 to 5.90 | 0.91 | 0.23 | 0.932 | F 55% |
| 48 | 5.71 to 5.96 | 0.96 | 0.18 | 0.930 | F 58% |
| 49 | 5.76 to 6.02 | 0.96 | 0.21 | 0.929 | F 56% |
| 50 | 5.83 to 6.07 | 1.03 | 0.26 | 0.928 | F 53% |
| 51 | 5.88 to 6.18 | 1.08 | 0.23 | 0.926 | F 50% |
| 52 | 5.90 to 6.19 | 0.99 | 0.20 | 0.925 | F 52% |
| 53 | 5.94 to 6.27 | 1.25 | 0.28 | 0.923 | F 49% |
| 54 | 6.03 to 6.34 | 1.22 | 0.23 | 0.922 | F 50% |
| 55 | 6.08 to 6.52 | 1.20 | 0.30 | 0.920 | F 47% |
| 56 | 6.14 to 6.55 | 1.13 | 0.22 | 0.918 | F 46% |
| 57 | 6.30 to 6.60 | 1.17 | 0.20 | 0.916 | F 48% |
| 58 | 6.47 to 6.92 | 0.82 | 0.49 | 0.908 | F 55% |
| 59 | 6.74 to 7.17 | 0.46 | 0.28 | 0.902 | F 81% |
| 60 | 6.98 to 7.21 | 0.32 | 0.20 | 0.899 | F 84% |
| 61 | 7.02 to 7.31 | 0.57 | 0.24 | 0.896 | F 82% |
| 62 | 7.21 to 7.36 | 0.42 | 0.16 | 0.894 | F 80% |
| 63 | 7.30 to 7.47 | 0.41 | 0.13 | 0.892 | F 78% |
| 64 | 7.35 to 7.58 | 0.51 | 0.17 | 0.890 | F 79% |
| 65 | 7.42 to 7.66 | 0.45 | 0.16 | 0.888 | F 79% |
| 66 | 7.47 to 7.80 | 0.58 | 0.16 | 0.886 | F 75% |
| 67 | 7.51 to 7.89 | 0.64 | 0.15 | 0.884 | F 74% |
| 68 | 7.52 to 7.94 | 0.78 | 0.18 | 0.882 | F 72% |
| 69 | 7.55 to 8.03 | 0.77 | 0.19 | 0.881 | F 69% |
| 70 | 7.58 to 8.09 | 0.76 | 0.16 | 0.879 | F 67% |
| 71 | 7.75 to 8.16 | 0.88 | 0.13 | 0.877 | F 65% |
| 72 | 7.83 to 8.21 | 0.91 | 0.15 | 0.874 | F 62% |
| 73 | 7.86 to 8.45 | 0.86 | 0.18 | 0.870 | F 54% |
| 74 | 7.96 to 8.50 | 0.84 | 0.16 | 0.868 | F 54% |
| 75 | 8.28 to 8.57 | 0.61 | 0.23 | 0.861 | F 57% |
| 76 | 8.37 to 8.70 | 0.73 | 0.19 | 0.858 | F 52% |
| 77 | 8.43 to 8.77 | 0.75 | 0.17 | 0.854 | F 50% |
| 78 | 8.49 to 9.00 | 0.72 | 0.16 | 0.850 | F 53% |
| 79 | 8.55 to 9.19 | 0.75 | 0.16 | 0.848 | F 51% |
| 80 | 8.59 to 9.59 | 0.71 | 0.14 | 0.842 | F 52% |
| 81 | 8.64 to 9.71 | 0.74 | 0.13 | 0.839 | F 50% |
| 82 | 8.68 to 9.79 | 0.82 | 0.13 | 0.835 | F 48% |
| 83 | 14.17 to 14.74 | 1.04 | 0.09 | 0.654 | F 99% |
| 84 | 14.18 to 14.78 | 1.05 | 0.09 | 0.653 | F 99% |
| 85 | 14.20 to 14.83 | 1.01 | 0.10 | 0.648 | F 99% |
| 86 | 14.24 to 14.84 | 1.00 | 0.11 | 0.646 | F 99% |
| 87 | 14.25 to 14.96 | 0.98 | 0.11 | 0.643 | F 98% |
| 88 | 14.89 to 16.43 | 0.90 | 0.08 | 0.618 | F 96% |
| 89 | 14.93 to 16.48 | 0.94 | 0.10 | 0.616 | F 97% |
| 90 | 14.96 to 16.57 | 0.87 | 0.06 | 0.613 | F 97% |
| 91 | 16.64 to 17.11 | 0.80 | 0.04 | 0.564 | F 85% |
| 92 | 16.65 to 17.21 | 0.79 | 0.06 | 0.561 | F 85% |
| 93 | 16.75 to 17.24 | 0.77 | 0.06 | 0.558 | F 85% |
| 94 | 16.80 to 17.28 | 0.76 | 0.07 | 0.556 | F 84% |
| 95 | 16.90 to 17.33 | 0.77 | 0.10 | 0.551 | F 84% |
| 96 | 16.93 to 17.35 | 0.78 | 0.10 | 0.551 | F 84% |
| 97 | 17.07 to 17.52 | 0.86 | 0.12 | 0.547 | F 84% |
| 98 | 17.08 to 17.56 | 0.86 | 0.11 | 0.546 | F 84% |
| 99 | 17.56 to 18.96 | 0.61 | 0.08 | 0.506 | F 87% |
| 100 | 17.73 to 19.00 | 0.59 | 0.05 | 0.501 | F 90% |
| 101 | 18.07 to 19.38 | 0.66 | 0.09 | 0.491 | F 89% |
| 102 | 18.16 to 19.40 | 0.62 | 0.11 | 0.483 | F 90% |
| 103 | 19.11 to 19.57 | 0.66 | 0.09 | 0.478 | F 95% |
| 104 | 19.14 to 19.60 | 0.70 | 0.07 | 0.476 | F 94% |
| 105 | 19.22 to 19.79 | 0.69 | 0.05 | 0.470 | F 94% |
| 106 | 19.56 to 19.81 | 0.65 | 0.02 | 0.465 | F 95% |
| 107 | 48.91 to 48.93 | 0.02 | 0.00 | 0.024 | O 100% |
| 108 | 49.10 to 49.12 | 0.05 | 0.00 | 0.024 | O 100% |

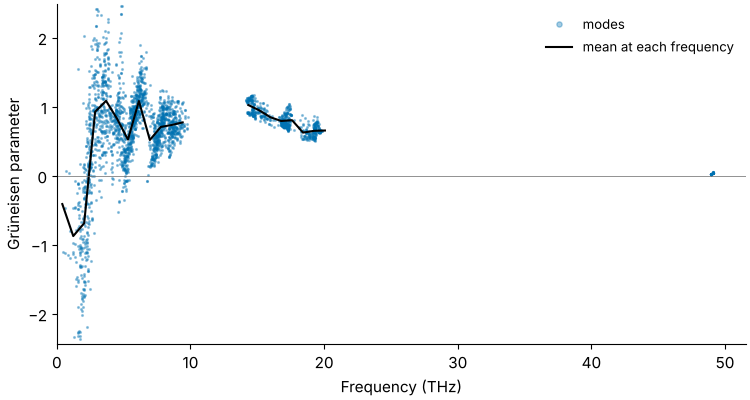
The volume Grüneisen parameters of 2,500 modes of S4 picked at random from the mesh, of which 27 lie outside the plot. A positive one softens as the crystal swells. Modes with a negative one hold 10.8% of the heat capacity at 300 K.

#### Expansion to first order

Warming at a fixed cell builds up a thermal pressure, positive in compression, whose slope with temperature is Σ c·γᵢ/V over the modes, where c is a mode's heat capacity. Letting the cell yield turns that into α = S·Σ c·γ/V. At 300 K, Cv = 2.5002 k per atom and V = 14.672 Å³ per atom, so Cv/V = 2.3527 MPa/K.

| Direction | γ, weighted by heat capacity | Thermal pressure's slope (MPa/K) | α (10⁻⁶/K) |
| --- | --- | --- | --- |
| xx | 0.875 | 2.059 | 19.08 |
| yy | 0.618 | 1.455 | 13.82 |
| zz | 0.431 | 1.013 | 3.70 |
| yz | 0.000 | 0.000 | 0.00 |
| xz | 0.000 | 0.000 | 0.00 |
| xy | 0.000 | 0.000 | 0.00 |

The first three add up to a volume coefficient of 36.6×10⁻⁶/K, and the shears are engineering strains. The tensor's principal values are 3.7, 13.8, 19.1×10⁻⁶/K. Zero-point motion alone swells the static cell by 0.89% in volume. The heat capacity at constant pressure adds T·V·α·C·α, which is 0.0201 k per atom at 300 K.

| T (K) | γ = αBV/Cv | α along a (10⁻⁶/K) | along b | along c | α volume | Volume over the static one (%) | Cp (J/(K mol of atoms)) |
| --- | --- | --- | --- | --- | --- | --- | --- |
| 30 | 0.051 | 1.28 | 0.16 | −1.19 | 0.25 | 0.893 | 1.877 |
| 40 | 0.283 | 2.87 | 1.04 | −1.48 | 2.42 | 0.894 | 3.337 |
| 50 | 0.416 | 4.58 | 2.14 | −1.48 | 5.24 | 0.898 | 4.892 |
| 75 | 0.565 | 8.45 | 4.91 | −0.91 | 12.45 | 0.920 | 8.579 |
| 100 | 0.619 | 11.34 | 7.15 | −0.18 | 18.31 | 0.959 | 11.512 |
| 125 | 0.645 | 13.41 | 8.83 | 0.52 | 22.75 | 1.011 | 13.747 |
| 150 | 0.659 | 14.93 | 10.11 | 1.16 | 26.20 | 1.072 | 15.492 |
| 200 | 0.674 | 16.98 | 11.90 | 2.26 | 31.13 | 1.216 | 18.033 |
| 250 | 0.681 | 18.25 | 13.05 | 3.09 | 34.39 | 1.380 | 19.754 |
| 300 | 0.685 | 19.08 | 13.82 | 3.70 | 36.60 | 1.558 | 20.955 |
| 350 | 0.686 | 19.64 | 14.36 | 4.14 | 38.14 | 1.745 | 21.821 |
| 400 | 0.687 | 20.04 | 14.74 | 4.47 | 39.25 | 1.939 | 22.465 |
| 450 | 0.687 | 20.34 | 15.02 | 4.71 | 40.06 | 2.137 | 22.960 |
| 500 | 0.687 | 20.55 | 15.22 | 4.90 | 40.67 | 2.339 | 23.352 |
| 600 | 0.686 | 20.85 | 15.51 | 5.15 | 41.51 | 2.751 | 23.931 |
| 700 | 0.686 | 21.03 | 15.69 | 5.32 | 42.04 | 3.169 | 24.342 |
| 800 | 0.685 | 21.16 | 15.81 | 5.43 | 42.40 | 3.591 | 24.651 |
| 900 | 0.684 | 21.24 | 15.89 | 5.51 | 42.65 | 4.016 | 24.897 |
| 1000 | 0.684 | 21.31 | 15.95 | 5.57 | 42.83 | 4.444 | 25.100 |

Under 30 K the mesh is too coarse for the few modes that count.

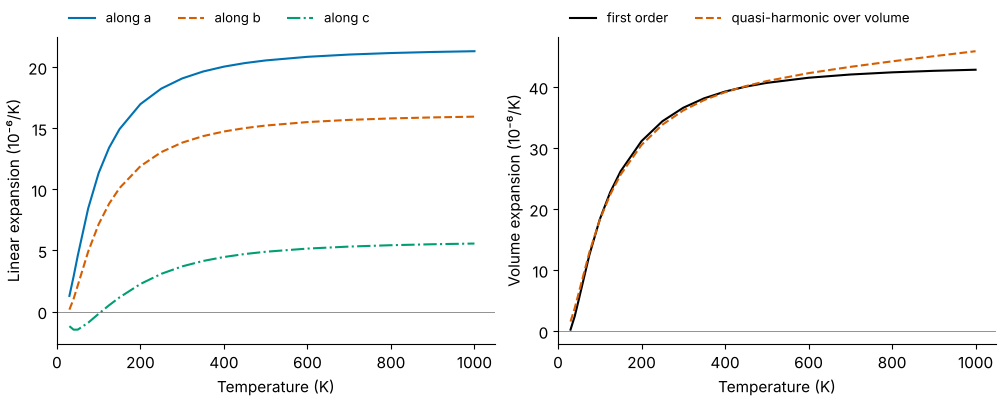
The coefficients of thermal expansion of S4, along the conventional cell's axes to first order (left) and of its volume (right). The quasi-harmonic curve ends where its least free energy leaves the volumes in the fit, or at 1,000 K.

#### The quasi-harmonic approximation over volume

At each of these volumes the cell's shape and the atoms were relaxed in the static potential, and the phonons were calculated again. Energies are in meV per atom, the static one being measured from the static minimum.

| Change (%) | Volume (Å³/atom) | Static energy | Static pressure (GPa) | Lowest mode (THz) | Mean (THz) | Phonons' free energy at 0 K | 300 K | 600 K | 900 K | In the fit |
| --- | --- | --- | --- | --- | --- | --- | --- | --- | --- | --- |
| −3.5 | 14.159 | 2.30 | 1.396 | 0.43 | 8.923 | 55.35 | 16.33 | −89.59 | −233.23 | yes |
| −2.0 | 14.379 | 0.77 | 0.826 | 0.43 | 8.845 | 54.87 | 15.49 | −91.09 | −235.42 | yes |
| −1.0 | 14.526 | 0.20 | 0.426 | 0.44 | 8.791 | 54.53 | 14.90 | −92.14 | −236.95 | yes |
| 0.0 | 14.672 | 0.00 | 0.000 | 0.44 | 8.734 | 54.18 | 14.30 | −93.21 | −238.52 | yes |
| 1.0 | 14.819 | 0.21 | −0.456 | 0.45 | 8.674 | 53.81 | 13.65 | −94.35 | −240.18 | yes |
| 2.0 | 14.966 | 0.84 | −0.942 | 0.45 | 8.613 | 53.43 | 12.98 | −95.52 | −241.90 | yes |
| 3.5 | 15.186 | 2.66 | −1.708 | 0.44 | 8.518 | 52.84 | 11.95 | −97.31 | −244.50 | yes |
| 5.0 | 15.406 | 5.54 | −2.489 | 0.42 | 8.421 | 52.24 | 10.89 | −99.17 | −247.21 | yes |
| 7.0 | 15.699 | 11.03 | −3.496 | 0.40 | 8.293 | 51.44 | 9.41 | −101.77 | −251.01 | yes |
| 9.5 | 16.066 | 20.38 | −4.642 | 0.35 | 8.135 | 50.47 | 7.47 | −105.24 | −256.08 | yes |

The static energy is fitted by a third-order Birch–Murnaghan curve, which gives the calculated pressures within 0.13 GPa, and the phonons' free energy by a parabola, which misses it at 300 K by at most 0.022 meV per atom. Their sum F is least at the equilibrium volume. There B = V·∂²F/∂V², α = (∂s/∂V)/B with s the entropy, and Cp = Cv + T·V·B·α².

| T (K) | Volume (Å³/atom) | B (GPa) | α volume (10⁻⁶/K) | The same to first order | Cp (J/(K mol of atoms)) |
| --- | --- | --- | --- | --- | --- |
| 0 | 14.7925 | 46.3 | 0.0 | 0.0 | 0.000 |
| 50 | 14.7934 | 46.2 | 6.4 | 5.2 | 4.939 |
| 75 | 14.7972 | 46.1 | 12.9 | 12.5 | 8.639 |
| 100 | 14.8030 | 46.0 | 18.2 | 18.3 | 11.575 |
| 125 | 14.8106 | 46.0 | 22.4 | 22.8 | 13.810 |
| 150 | 14.8192 | 46.0 | 25.7 | 26.2 | 15.556 |
| 200 | 14.8402 | 46.0 | 30.5 | 31.1 | 18.100 |
| 250 | 14.8645 | 46.1 | 33.8 | 34.4 | 19.819 |
| 300 | 14.8902 | 46.1 | 36.2 | 36.6 | 21.019 |
| 350 | 14.9179 | 46.2 | 37.9 | 38.1 | 21.883 |
| 400 | 14.9465 | 46.3 | 39.1 | 39.2 | 22.527 |
| 450 | 14.9765 | 46.3 | 40.1 | 40.1 | 23.024 |
| 500 | 15.0066 | 46.4 | 41.0 | 40.7 | 23.418 |
| 600 | 15.0695 | 46.5 | 42.3 | 41.5 | 24.008 |
| 700 | 15.1339 | 46.5 | 43.3 | 42.0 | 24.436 |
| 800 | 15.2007 | 46.6 | 44.2 | 42.4 | 24.771 |
| 900 | 15.2684 | 46.6 | 45.0 | 42.6 | 25.049 |
| 1000 | 15.3380 | 46.5 | 45.9 | 42.8 | 25.291 |

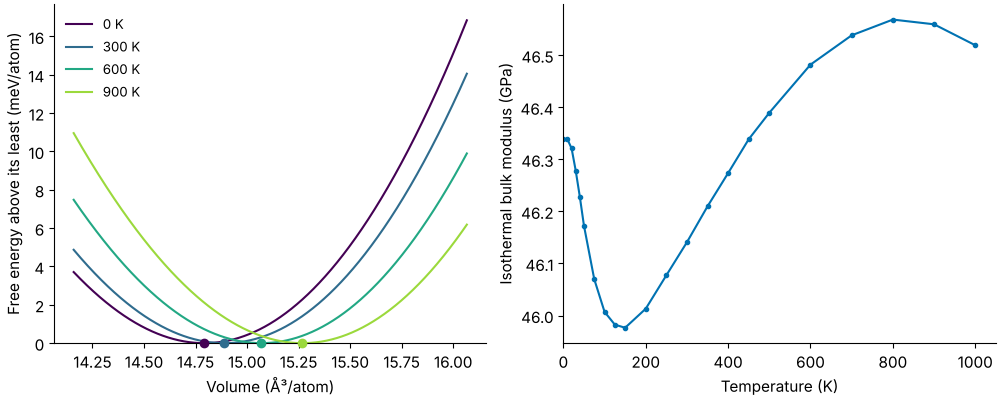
The fitted quasi-harmonic free energy of S4 against volume, each curve measured from its own lowest value, with a dot on each minimum that lies inside the range (left). The bulk modulus is the curvature at the minimum (right).

#### Error bars

The first-order calculation was repeated with a supercell of 1296 atoms, a mesh of 6×6×6 and strains of ±1.0%. Its lowest mode is 0.54 THz. At 300 K the two runs give the following.

| Run | α along a (10⁻⁶/K) | along b | along c | α volume | γ = αBV/Cv | Static B (GPa) | Cp (J/(K mol of atoms)) | Entropy (J/(K mol of atoms)) |
| --- | --- | --- | --- | --- | --- | --- | --- | --- |
| Main | 19.08 | 13.82 | 3.70 | 36.60 | 0.68 | 44.00 | 20.96 | 26.09 |
| Repeated | 19.19 | 14.32 | 3.74 | 37.25 | 0.69 | 43.83 | 20.96 | 26.09 |

The fit over volume was repeated without an outer volume.

| Fit | B (GPa) | α volume (10⁻⁶/K) |
| --- | --- | --- |
| All volumes | 46.14 | 36.16 |
| Without the smallest | 47.08 | 35.33 |
| Without the largest | 46.42 | 35.91 |

The potential was tested against r²SCAN+rVV10 (with moments over 0.3 μB pointing up on 4 O and 2 Mn and down on 2 Mn, and U = 1.70 eV on Mn, from the calculation of U) in a cell of 36 atoms of S4, at rest and with every atom moved at random by about 0.06 Å along each axis, one way and then the opposite way. The part of the forces that changes sign is harmonic, and the part that keeps its sign is anharmonic.

| Part | DFT's rms force (eV/Å) | The potential's over DFT's, by least squares | Rms miss |
| --- | --- | --- | --- |
| Harmonic | 1.4079 | 0.98 | 4% |
| Anharmonic | 0.4396 | 0.99 | 3% |

Scaling each set of constants to match DFT gives a further row. The expansion goes as the cubic constants over the square of the harmonic ones, γ as their plain ratio, B as the harmonic ones, and the entropy as −1.5R times their logarithm.

| Value | Source | Arithmetic | Change |
| --- | --- | --- | --- |
| Volume expansion, first order (10⁻⁶/K) | supercell, mesh and strain | 37.25 − 36.60 | 0.65 |
| Volume expansion, first order (10⁻⁶/K) | the two theories | 36.16 − 36.60 | −0.44 |
| Volume expansion, first order (10⁻⁶/K) | the potential against DFT | 36.60 × (0.98²/0.99 − 1) | −1.09 |
| Volume expansion, quasi-harmonic over volume (10⁻⁶/K) | the two theories | 36.60 − 36.16 | 0.44 |
| Volume expansion, quasi-harmonic over volume (10⁻⁶/K) | the fit's range | 35.33 − 36.16 | −0.83 |
| Volume expansion, quasi-harmonic over volume (10⁻⁶/K) | the potential against DFT | 36.16 × (0.98²/0.99 − 1) | −1.08 |
| Grüneisen parameter, αBV/Cv | supercell, mesh and strain | 0.69 − 0.68 | 0.01 |
| Grüneisen parameter, αBV/Cv | the two theories | −0.44 × 0.0187, which is BV/Cv in 10⁶ K | −0.01 |
| Grüneisen parameter, αBV/Cv | the potential against DFT | 0.68 × (0.98/0.99 − 1) | −0.01 |
| Cp (J/(K mol of atoms)) | supercell, mesh and strain | 20.96 − 20.96 | 0.00 |
| Cp (J/(K mol of atoms)) | the expansion's bar | 2 × 1.34/36.60 × 0.17, which is Cp − Cv | 0.01 |
| Vibrational entropy (J/(K mol of atoms)) | supercell, mesh and strain | 26.09 − 26.09 | 0.00 |
| Vibrational entropy (J/(K mol of atoms)) | the potential against DFT | 1.5R × ln 0.98 | −0.25 |
| Static bulk modulus (GPa) | supercell, mesh and strain | 43.83 − 44.00 | −0.17 |
| Static bulk modulus (GPa) | the potential against DFT | 44.00 × (1/0.98 − 1) | 0.90 |
| Bulk modulus, quasi-harmonic over volume (GPa) | the fit's range | 47.08 − 46.14 | 0.94 |
| Bulk modulus, quasi-harmonic over volume (GPa) | the potential against DFT | 46.14 × (1/0.98 − 1) | 0.94 |

A value's bar is the root of the sum of the squares of its changes, and at least one in the last place that is printed.

### The polymorph's values

| At 300 K | Value | Error bar | The bar covers |
| --- | --- | --- | --- |
| Volume expansion, first order (10⁻⁶/K) | 36.6 | ±1.3 | supercell, mesh and strain; the two theories; the potential against DFT |
| Volume expansion, quasi-harmonic over volume (10⁻⁶/K) | 36.2 | ±1.4 | the two theories; the fit's range; the potential against DFT |
| Grüneisen parameter, αBV/Cv | 0.68 | ±0.02 | supercell, mesh and strain; the two theories; the potential against DFT |
| Cp (J/(K mol of atoms)) | 20.96 | ±0.01 | supercell, mesh and strain; the expansion's bar |
| Vibrational entropy (J/(K mol of atoms)) | 26.09 | ±0.25 | supercell, mesh and strain; the potential against DFT |
| Static bulk modulus (GPa) | 44.0 | ±0.9 | supercell, mesh and strain; the potential against DFT |
| Bulk modulus, quasi-harmonic over volume (GPa) | 46.1 | ±1.3 | the fit's range; the potential against DFT |
| Cp (J/(g K)) | 0.621 | ±0.001 | supercell, mesh and strain; the expansion's bar |
| Debye temperature of the hot limit, from the mean square frequency (K) | 719 | not calculated | nothing |

The linear expansion of S4 at 300 K, to first order and in 10⁻⁶/K, is:

| Run | Along a | Along b | Along c | Least principal value | Middle | Greatest |
| --- | --- | --- | --- | --- | --- | --- |
| Main | 19.1 | 13.8 | 3.7 | 3.7 | 13.8 | 19.1 |
| Repeated with other settings | 19.2 | 14.3 | 3.7 | 3.7 | 14.3 | 19.2 |

As a test, six supercells were drawn from the harmonic phonons' own distribution of displacements, with zero-point motion. This is the rms force that the harmonic constants miss in them, as a share of the whole, at the first of 100, 300 and 600 K where it passes 40%. The test's supercell is smaller than the phonons', and has harmonic constants of its own. A large share need not shift an element's mean frequency much.

| T (K) | All atoms of S4 | O | F | Mn | Sn |
| --- | --- | --- | --- | --- | --- |
| 100 | 44% | 62% | 17% | 25% | 20% |

No bar covers anharmonicity beyond the quasi-harmonic level or the functional's error. The test against DFT enters only as overall ratios of the forces in a fixed cell, and strains nothing, so the potential's error can be far over these bars, most of all in the bulk modulus. The potential has no spins, so magnetic order, its heat capacity and its coupling to the lattice are left out. In S4 44% of the rms force at 100 K isn't harmonic, so its values at that temperature and above are rough. No separate long-range electric term is added to the phonons, so the splitting of longitudinal from transverse optical modes is missing at Γ and rough near it. Values above room temperature assume that the phase survives.

The quasi-harmonic bulk modulus rises on warming here, which is suspect. The scan over volume keeps the shape of least static energy at each volume, and not that of least free energy. In another structure, where that was tested by freeing all six strains, it had left the expansion above 300 K too low. So the quasi-harmonic values are rough, most of all when hot.

## Thermal conductivity of the lattice of polymorph S4

The phonons here are calculated in the learned interatomic potential that was used for the structure search.

Phonons carry heat in two ways. Each mode travels as a particle until it is scattered, which gives κ = Σ c·v·v·τ/V from its heat capacity c, group velocity v and lifetime τ. Where branches lie closer together than their widths, heat also passes between them like a wave. That second part, the coherence, comes from the terms of the Green–Kubo formula that join two different branches at one wave vector, each weighted by a Lorentzian of their difference in frequency with the sum of their widths. It is negligible in simple crystals, but its share grows with temperature, and it can dominate in large or soft cells. Both need the modes' widths, and so the cubic part of the energy.

### Polymorph S4

The structure (36 atoms in the primitive cell) is at rest in the potential, and its harmonic constants come from a supercell of 3024 atoms.

#### How anharmonic it is

Six supercells were drawn at each temperature from the harmonic phonons' own distribution of displacements, with zero-point motion and without modes under 0.3 THz. The measure is the rms of the force that the harmonic constants miss, over the rms of the whole force. The test's supercell is smaller than the phonons', and has harmonic constants of its own. Perturbation theory is taken here to be rough where that passes 0.4.

| T (K) | All atoms | O | F | Mn | Sn |
| --- | --- | --- | --- | --- | --- |
| 100 | 0.444 | 0.619 | 0.172 | 0.255 | 0.201 |
| 300 | 0.690 | 0.886 | 0.286 | 0.340 | 0.270 |
| 600 | 0.734 | 0.885 | 0.415 | 0.427 | 0.351 |

#### Third-order force constants

Each atom of the primitive cell was moved by ±0.03 Å along each axis, together with each atom within 5.28 Å of it, in a supercell of 144 atoms. That took 58,176 supercells. From the force F on a third atom, Φ = −[F(+,+) − F(+,−) − F(−,+) + F(−,−)]/(4h²), where h is the step. The constants were kept for the 35,688 ordered sets of three atoms, the first in the primitive cell, that all lie within that range of one another. They should not depend on the order of the three, and averaging over the orders changed them by 0.20%. They should also sum to zero over any one atom, since moving the whole crystal costs nothing. The cut-off breaks that rule slightly, and restoring it changed them by 0.27%.

#### Widths

A mode decays into two others, or merges with one, at a rate given by the golden rule, and its width is that rate over 2π. The sum runs over a mesh of 125 wave vectors, of which 27 are distinct, with tetrahedra for the conservation of energy. Natural isotopes add a width that doesn't depend on temperature. Widths here are full widths in THz, and a lifetime is τ = 1/(2π × width). These are the optical modes at Γ. The rule fails for a mode that is wider than its frequency, and overstates the isotopes' width in a flat branch. No separate long-range electric term is added to the phonons, so the splitting of longitudinal from transverse optical modes is missing at Γ and rough near it.

| Mode | THz | Width at 100 K | 300 K | 600 K | From isotopes | Lifetime at 300 K (ps) |
| --- | --- | --- | --- | --- | --- | --- |
| 4 | 1.48 | 0.0065 | 0.0256 | 0.0530 | 0.0000 | 6.20 |
| 5 | 1.58 | 0.0126 | 0.0481 | 0.0990 | 0.0001 | 3.30 |
| 6 | 1.60 | 0.0201 | 0.0810 | 0.1673 | 0.0001 | 1.96 |
| 7 | 1.66 | 0.0119 | 0.0466 | 0.0962 | 0.0001 | 3.41 |
| 8 | 1.70 | 0.0112 | 0.0448 | 0.0925 | 0.0001 | 3.54 |
| 9 | 1.75 | 0.0470 | 0.1829 | 0.3765 | 0.0000 | 0.870 |
| 10 | 1.84 | 0.0198 | 0.0771 | 0.1588 | 0.0001 | 2.06 |
| 11 | 1.94 | 0.0306 | 0.1257 | 0.2603 | 0.0000 | 1.27 |
| 12 | 2.24 | 0.0333 | 0.1378 | 0.2863 | 0.0001 | 1.15 |
| 13 | 2.50 | 0.0398 | 0.1719 | 0.3578 | 0.0000 | 0.926 |
| 14 | 2.55 | 0.0091 | 0.0387 | 0.0820 | 0.0004 | 4.07 |
| 15 | 2.63 | 0.0624 | 0.2437 | 0.5016 | 0.0000 | 0.653 |
| 16 | 2.65 | 0.0074 | 0.0310 | 0.0653 | 0.0004 | 5.06 |
| 17 | 2.73 | 0.0243 | 0.1028 | 0.2142 | 0.0002 | 1.55 |
| 18 | 2.85 | 0.0660 | 0.2616 | 0.5391 | 0.0001 | 0.608 |
| 19 | 2.96 | 0.0786 | 0.3042 | 0.6252 | 0.0000 | 0.523 |
| 20 | 3.04 | 0.0584 | 0.2345 | 0.4843 | 0.0000 | 0.679 |
| 21 | 3.16 | 0.0350 | 0.1400 | 0.2890 | 0.0000 | 1.14 |
| 22 | 3.23 | 0.0783 | 0.2885 | 0.5910 | 0.0000 | 0.552 |
| 23 | 3.35 | 0.0494 | 0.1931 | 0.3981 | 0.0001 | 0.824 |
| 24 | 3.64 | 0.0423 | 0.1608 | 0.3306 | 0.0002 | 0.988 |
| 25 | 3.73 | 0.0448 | 0.1693 | 0.3481 | 0.0000 | 0.940 |
| 26 | 4.18 | 0.0583 | 0.2105 | 0.4309 | 0.0001 | 0.756 |
| 27 | 4.26 | 0.0510 | 0.1859 | 0.3805 | 0.0001 | 0.856 |
| 28 | 4.37 | 0.0548 | 0.1990 | 0.4076 | 0.0002 | 0.799 |
| 29 | 4.38 | 0.0538 | 0.1856 | 0.3779 | 0.0001 | 0.857 |
| 30 | 4.41 | 0.0695 | 0.2319 | 0.4707 | 0.0001 | 0.686 |
| 31 | 4.46 | 0.0764 | 0.2600 | 0.5287 | 0.0001 | 0.612 |
| 32 | 4.58 | 0.0393 | 0.1362 | 0.2778 | 0.0002 | 1.17 |
| 33 | 4.58 | 0.0588 | 0.2015 | 0.4101 | 0.0002 | 0.789 |
| 34 | 4.70 | 0.0661 | 0.2055 | 0.4144 | 0.0000 | 0.774 |
| 35 | 4.79 | 0.0671 | 0.2230 | 0.4527 | 0.0005 | 0.712 |
| 36 | 4.90 | 0.0522 | 0.1764 | 0.3587 | 0.0001 | 0.902 |
| 37 | 4.93 | 0.0447 | 0.1537 | 0.3134 | 0.0000 | 1.04 |
| 38 | 4.96 | 0.0655 | 0.2072 | 0.4189 | 0.0000 | 0.768 |
| 39 | 5.00 | 0.0415 | 0.1430 | 0.2914 | 0.0001 | 1.11 |
| 40 | 5.15 | 0.0430 | 0.1517 | 0.3103 | 0.0000 | 1.05 |
| 41 | 5.15 | 0.0444 | 0.1492 | 0.3038 | 0.0000 | 1.07 |
| 42 | 5.18 | 0.0904 | 0.2719 | 0.5458 | 0.0000 | 0.585 |
| 43 | 5.48 | 0.0694 | 0.2319 | 0.4725 | 0.0001 | 0.686 |
| 44 | 5.54 | 0.0930 | 0.3121 | 0.6372 | 0.0001 | 0.510 |
| 45 | 5.64 | 0.0770 | 0.2538 | 0.5194 | 0.0000 | 0.627 |
| 46 | 5.72 | 0.0927 | 0.3015 | 0.6138 | 0.0000 | 0.528 |
| 47 | 5.72 | 0.0801 | 0.2724 | 0.5578 | 0.0000 | 0.584 |
| 48 | 5.75 | 0.0861 | 0.2705 | 0.5477 | 0.0001 | 0.588 |
| 49 | 5.76 | 0.0894 | 0.2844 | 0.5763 | 0.0001 | 0.559 |
| 50 | 5.87 | 0.1382 | 0.4032 | 0.8083 | 0.0001 | 0.395 |
| 51 | 5.88 | 0.1406 | 0.4282 | 0.8671 | 0.0000 | 0.372 |
| 52 | 5.90 | 0.0645 | 0.2114 | 0.4312 | 0.0001 | 0.753 |
| 53 | 5.95 | 0.0641 | 0.2077 | 0.4229 | 0.0000 | 0.766 |
| 54 | 5.96 | 0.1126 | 0.3477 | 0.7028 | 0.0001 | 0.458 |
| 55 | 6.06 | 0.1448 | 0.4254 | 0.8547 | 0.0000 | 0.374 |
| 56 | 6.09 | 0.0956 | 0.3127 | 0.6393 | 0.0000 | 0.509 |
| 57 | 6.33 | 0.1169 | 0.3613 | 0.7309 | 0.0002 | 0.440 |
| 58 | 6.33 | 0.1109 | 0.3450 | 0.7002 | 0.0001 | 0.461 |
| 59 | 6.71 | 0.0426 | 0.1197 | 0.2387 | 0.0000 | 1.33 |
| 60 | 6.97 | 0.0746 | 0.1984 | 0.3928 | 0.0000 | 0.802 |
| 61 | 7.00 | 0.0908 | 0.2401 | 0.4746 | 0.0000 | 0.663 |
| 62 | 7.19 | 0.1132 | 0.2946 | 0.5813 | 0.0000 | 0.540 |
| 63 | 7.32 | 0.1493 | 0.3824 | 0.7527 | 0.0001 | 0.416 |
| 64 | 7.52 | 0.1532 | 0.3893 | 0.7653 | 0.0002 | 0.409 |
| 65 | 7.68 | 0.1043 | 0.2624 | 0.5153 | 0.0000 | 0.606 |
| 66 | 7.82 | 0.1285 | 0.3210 | 0.6296 | 0.0003 | 0.495 |
| 67 | 7.91 | 0.0669 | 0.1716 | 0.3393 | 0.0000 | 0.928 |
| 68 | 7.96 | 0.1078 | 0.2712 | 0.5341 | 0.0000 | 0.587 |
| 69 | 8.06 | 0.1173 | 0.2958 | 0.5827 | 0.0001 | 0.538 |
| 70 | 8.10 | 0.1841 | 0.4596 | 0.9027 | 0.0002 | 0.346 |
| 71 | 8.17 | 0.1976 | 0.5313 | 1.0588 | 0.0016 | 0.299 |
| 72 | 8.23 | 0.2077 | 0.5774 | 1.1598 | 0.0008 | 0.275 |
| 73 | 8.23 | 0.1745 | 0.4852 | 0.9747 | 0.0010 | 0.327 |
| 74 | 8.44 | 0.2160 | 0.6015 | 1.2093 | 0.0025 | 0.263 |
| 75 | 8.52 | 0.2495 | 0.6741 | 1.3470 | 0.0021 | 0.235 |
| 76 | 8.61 | 0.2341 | 0.6381 | 1.2778 | 0.0014 | 0.249 |
| 77 | 8.75 | 0.2269 | 0.6060 | 1.2092 | 0.0016 | 0.262 |
| 78 | 8.78 | 0.2372 | 0.6113 | 1.2108 | 0.0020 | 0.260 |
| 79 | 8.86 | 0.1999 | 0.5251 | 1.0445 | 0.0032 | 0.301 |
| 80 | 9.63 | 0.1953 | 0.4860 | 0.9589 | 0.0000 | 0.327 |
| 81 | 9.74 | 0.1635 | 0.4203 | 0.8359 | 0.0000 | 0.379 |
| 82 | 9.83 | 0.1549 | 0.4034 | 0.8035 | 0.0000 | 0.394 |
| 83 | 14.15 | 0.2819 | 0.6293 | 1.2258 | 0.0000 | 0.253 |
| 84 | 14.16 | 0.3222 | 0.7157 | 1.3929 | 0.0000 | 0.222 |
| 85 | 14.18 | 0.2834 | 0.6557 | 1.2865 | 0.0000 | 0.243 |
| 86 | 14.22 | 0.2965 | 0.6645 | 1.2949 | 0.0000 | 0.240 |
| 87 | 14.22 | 0.3471 | 0.7742 | 1.5071 | 0.0000 | 0.206 |
| 88 | 16.59 | 0.1199 | 0.2972 | 0.5825 | 0.0000 | 0.536 |
| 89 | 16.60 | 0.1099 | 0.2644 | 0.5157 | 0.0000 | 0.602 |
| 90 | 16.62 | 0.1129 | 0.2863 | 0.5637 | 0.0000 | 0.556 |
| 91 | 17.12 | 0.1641 | 0.4238 | 0.8351 | 0.0026 | 0.373 |
| 92 | 17.16 | 0.1430 | 0.3493 | 0.6806 | 0.0019 | 0.453 |
| 93 | 17.19 | 0.1434 | 0.3740 | 0.7382 | 0.0020 | 0.423 |
| 94 | 17.27 | 0.1121 | 0.2788 | 0.5445 | 0.0093 | 0.552 |
| 95 | 17.28 | 0.1119 | 0.2889 | 0.5685 | 0.0090 | 0.534 |
| 96 | 17.29 | 0.1194 | 0.2874 | 0.5582 | 0.0092 | 0.537 |
| 97 | 17.36 | 0.1384 | 0.3392 | 0.6619 | 0.0024 | 0.466 |
| 98 | 17.49 | 0.1660 | 0.3608 | 0.6886 | 0.0003 | 0.441 |
| 99 | 17.54 | 0.1487 | 0.3684 | 0.7202 | 0.0004 | 0.432 |
| 100 | 17.60 | 0.1315 | 0.3400 | 0.6697 | 0.0000 | 0.468 |
| 101 | 17.92 | 0.0998 | 0.2222 | 0.4257 | 0.0001 | 0.716 |
| 102 | 17.99 | 0.0742 | 0.1644 | 0.3140 | 0.0001 | 0.968 |
| 103 | 19.09 | 0.0998 | 0.2100 | 0.3950 | 0.0000 | 0.758 |
| 104 | 19.13 | 0.1416 | 0.3031 | 0.5720 | 0.0000 | 0.525 |
| 105 | 19.21 | 0.1584 | 0.3394 | 0.6404 | 0.0001 | 0.469 |
| 106 | 19.62 | 0.2308 | 0.4726 | 0.8835 | 0.0001 | 0.337 |
| 107 | 48.93 | 0.0000 | 0.0000 | 0.0000 | the rule fails | none |
| 108 | 49.12 | 0.0000 | 0.0000 | 0.0000 | the rule fails | none |

Over the whole mesh at 300 K, with the branches numbered by frequency and the means weighted by heat capacity:

| Branch | Mean THz | Heat capacity (kJ/(m³ K)) | Mean speed (km/s) | Mean width (THz) | Particle conductivity (mW/(m K)) |
| --- | --- | --- | --- | --- | --- |
| 1 | 1.34 | 25.8 | 1.978 | 0.0481 | 311.4 |
| 2 | 1.57 | 25.8 | 1.766 | 0.0663 | 168.2 |
| 3 | 1.75 | 25.8 | 2.022 | 0.0718 | 121.1 |
| 4 | 1.86 | 25.9 | 1.430 | 0.0879 | 58.9 |
| 5 | 1.95 | 25.9 | 1.008 | 0.0950 | 26.3 |
| 6 | 2.06 | 25.9 | 1.000 | 0.1101 | 17.2 |
| 7 | 2.15 | 25.9 | 1.043 | 0.1097 | 19.9 |
| 8 | 2.22 | 25.9 | 0.869 | 0.1045 | 14.6 |
| 9 | 2.30 | 25.8 | 0.972 | 0.1097 | 17.2 |
| 10 | 2.38 | 25.8 | 0.896 | 0.1112 | 14.8 |
| 11 | 2.45 | 25.8 | 0.935 | 0.1118 | 17.3 |
| 12 | 2.55 | 25.8 | 0.773 | 0.1295 | 10.8 |
| 13 | 2.66 | 25.7 | 0.861 | 0.1325 | 10.4 |
| 14 | 2.76 | 25.7 | 0.703 | 0.1434 | 7.4 |
| 15 | 2.84 | 25.7 | 0.732 | 0.1515 | 7.3 |
| 16 | 2.92 | 25.7 | 0.641 | 0.1536 | 5.4 |
| 17 | 3.04 | 25.6 | 0.780 | 0.1524 | 7.4 |
| 18 | 3.16 | 25.6 | 0.731 | 0.1588 | 6.4 |
| 19 | 3.25 | 25.6 | 0.763 | 0.1724 | 6.9 |
| 20 | 3.34 | 25.5 | 0.605 | 0.1654 | 4.4 |
| 21 | 3.43 | 25.5 | 0.590 | 0.1905 | 3.0 |
| 22 | 3.52 | 25.5 | 0.607 | 0.2015 | 3.8 |
| 23 | 3.62 | 25.4 | 0.685 | 0.2022 | 4.0 |
| 24 | 3.72 | 25.4 | 0.599 | 0.2094 | 3.1 |
| 25 | 3.81 | 25.3 | 0.572 | 0.2301 | 2.4 |
| 26 | 4.00 | 25.3 | 0.607 | 0.2389 | 2.4 |
| 27 | 4.11 | 25.2 | 0.568 | 0.2409 | 2.1 |
| 28 | 4.25 | 25.2 | 0.633 | 0.2136 | 2.8 |
| 29 | 4.36 | 25.1 | 0.565 | 0.2382 | 2.4 |
| 30 | 4.50 | 25.0 | 0.342 | 0.2304 | 0.8 |
| 31 | 4.57 | 25.0 | 0.347 | 0.2449 | 0.9 |
| 32 | 4.64 | 25.0 | 0.322 | 0.2167 | 0.9 |
| 33 | 4.72 | 24.9 | 0.515 | 0.2276 | 2.2 |
| 34 | 4.80 | 24.9 | 0.349 | 0.2125 | 0.9 |
| 35 | 4.87 | 24.9 | 0.324 | 0.1965 | 0.9 |
| 36 | 4.94 | 24.8 | 0.479 | 0.1894 | 1.8 |
| 37 | 5.03 | 24.8 | 0.382 | 0.1935 | 1.2 |
| 38 | 5.08 | 24.7 | 0.391 | 0.2001 | 1.4 |
| 39 | 5.17 | 24.7 | 0.408 | 0.1964 | 1.4 |
| 40 | 5.24 | 24.7 | 0.445 | 0.2160 | 1.5 |
| 41 | 5.33 | 24.6 | 0.484 | 0.2263 | 1.6 |
| 42 | 5.40 | 24.6 | 0.587 | 0.2629 | 2.1 |
| 43 | 5.51 | 24.5 | 0.437 | 0.2810 | 1.1 |
| 44 | 5.57 | 24.5 | 0.365 | 0.2881 | 0.9 |
| 45 | 5.63 | 24.4 | 0.428 | 0.3101 | 1.0 |
| 46 | 5.69 | 24.4 | 0.391 | 0.3327 | 0.7 |
| 47 | 5.77 | 24.4 | 0.378 | 0.3164 | 0.7 |
| 48 | 5.83 | 24.3 | 0.457 | 0.3067 | 1.1 |
| 49 | 5.89 | 24.3 | 0.475 | 0.2992 | 1.2 |
| 50 | 5.95 | 24.3 | 0.453 | 0.3379 | 1.0 |
| 51 | 6.03 | 24.2 | 0.479 | 0.3304 | 1.1 |
| 52 | 6.08 | 24.2 | 0.423 | 0.3256 | 0.9 |
| 53 | 6.15 | 24.1 | 0.501 | 0.3425 | 1.3 |
| 54 | 6.21 | 24.1 | 0.589 | 0.3368 | 1.7 |
| 55 | 6.29 | 24.0 | 0.702 | 0.3479 | 2.3 |
| 56 | 6.36 | 24.0 | 0.728 | 0.3474 | 2.3 |
| 57 | 6.46 | 23.9 | 0.662 | 0.3696 | 2.3 |
| 58 | 6.77 | 23.7 | 1.390 | 0.3515 | 8.3 |
| 59 | 7.00 | 23.6 | 0.744 | 0.2398 | 3.6 |
| 60 | 7.11 | 23.5 | 0.406 | 0.2218 | 1.1 |
| 61 | 7.20 | 23.4 | 0.425 | 0.2309 | 1.2 |
| 62 | 7.29 | 23.4 | 0.240 | 0.2514 | 0.4 |
| 63 | 7.35 | 23.3 | 0.309 | 0.2653 | 0.6 |
| 64 | 7.43 | 23.3 | 0.433 | 0.2730 | 1.1 |
| 65 | 7.49 | 23.2 | 0.381 | 0.2858 | 0.9 |
| 66 | 7.58 | 23.2 | 0.536 | 0.2930 | 1.5 |
| 67 | 7.64 | 23.1 | 0.707 | 0.2913 | 2.7 |
| 68 | 7.71 | 23.1 | 0.614 | 0.3035 | 1.8 |
| 69 | 7.77 | 23.0 | 0.757 | 0.3213 | 2.5 |
| 70 | 7.84 | 23.0 | 0.667 | 0.3402 | 2.2 |
| 71 | 7.91 | 22.9 | 0.605 | 0.3770 | 1.3 |
| 72 | 8.00 | 22.8 | 0.756 | 0.3919 | 2.2 |
| 73 | 8.14 | 22.7 | 0.932 | 0.4387 | 2.8 |
| 74 | 8.22 | 22.7 | 0.950 | 0.4610 | 2.8 |
| 75 | 8.42 | 22.5 | 0.681 | 0.3971 | 1.9 |
| 76 | 8.54 | 22.4 | 0.677 | 0.4609 | 1.5 |
| 77 | 8.65 | 22.3 | 0.692 | 0.4578 | 1.5 |
| 78 | 8.80 | 22.2 | 0.959 | 0.4315 | 2.9 |
| 79 | 8.87 | 22.2 | 1.189 | 0.4063 | 5.3 |
| 80 | 9.05 | 22.0 | 1.116 | 0.4182 | 3.8 |
| 81 | 9.15 | 21.9 | 1.295 | 0.4066 | 5.4 |
| 82 | 9.28 | 21.8 | 1.387 | 0.4230 | 5.8 |
| 83 | 14.40 | 17.1 | 0.815 | 0.5749 | 1.3 |
| 84 | 14.42 | 17.1 | 0.917 | 0.5545 | 1.7 |
| 85 | 14.56 | 16.9 | 1.047 | 0.5288 | 2.0 |
| 86 | 14.62 | 16.9 | 0.931 | 0.5048 | 1.6 |
| 87 | 14.70 | 16.8 | 1.319 | 0.4944 | 3.6 |
| 88 | 15.38 | 16.2 | 1.916 | 0.3041 | 12.3 |
| 89 | 15.44 | 16.1 | 2.082 | 0.2687 | 15.7 |
| 90 | 15.51 | 16.0 | 1.921 | 0.2896 | 12.5 |
| 91 | 16.86 | 14.7 | 0.612 | 0.3423 | 1.0 |
| 92 | 16.92 | 14.7 | 0.755 | 0.3409 | 1.7 |
| 93 | 17.02 | 14.6 | 0.747 | 0.3270 | 1.8 |
| 94 | 17.07 | 14.5 | 0.706 | 0.3347 | 1.4 |
| 95 | 17.20 | 14.4 | 0.435 | 0.3238 | 0.8 |
| 96 | 17.22 | 14.4 | 0.471 | 0.3280 | 0.8 |
| 97 | 17.32 | 14.3 | 0.518 | 0.3435 | 0.8 |
| 98 | 17.35 | 14.3 | 0.563 | 0.3427 | 0.9 |
| 99 | 18.46 | 13.2 | 1.464 | 0.2705 | 6.8 |
| 100 | 18.61 | 13.1 | 1.262 | 0.2434 | 6.1 |
| 101 | 18.90 | 12.8 | 1.479 | 0.2639 | 7.0 |
| 102 | 19.12 | 12.6 | 1.031 | 0.3127 | 4.3 |
| 103 | 19.28 | 12.5 | 0.486 | 0.3126 | 0.6 |
| 104 | 19.34 | 12.4 | 0.516 | 0.3389 | 0.6 |
| 105 | 19.50 | 12.3 | 0.694 | 0.3689 | 1.0 |
| 106 | 19.65 | 12.2 | 0.243 | 0.4271 | 0.1 |
| 107 | 48.92 | 0.6 | 0.032 | the rule fails | 0.7 |
| 108 | 49.11 | 0.6 | 0.023 | the rule fails | 11.1 |

The heat capacity comes to 2.35 MJ/(m³ K), and the last column to 1.08 W/(m K). The mean mode moves at 0.74 km/s and has a width of 0.27 THz, against a mean spacing between branches of 49.12/108 = 0.45 THz. Weighted by the particle conductivity, the median speed is 1.83 km/s, the median lifetime 2.9 ps and the median mean free path 7.6 nm.

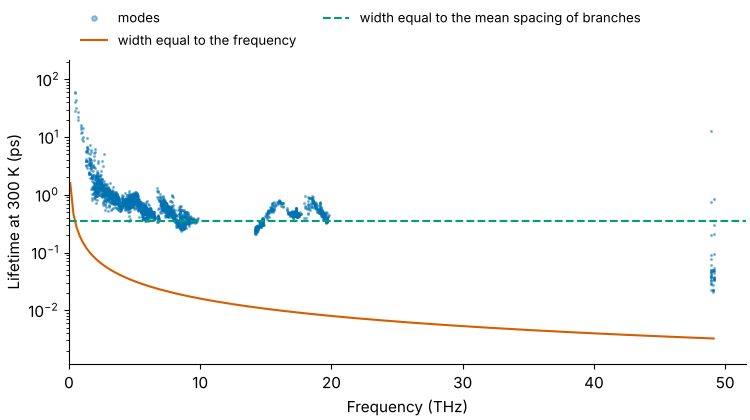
The lifetimes at 300 K of 2,500 modes of S4, picked at random from the mesh's distinct wave vectors. Modes below the dashed line overlap their neighbours, as do some above it where branches crowd. Below the solid line a mode would hardly oscillate, and none of those drawn lies there. The short lifetimes in flat branches from 48.9 THz up are probably artefacts of the rule for isotopes, which fails there.

#### The conductivity

Conductivities are in W/(m K). x, y and z are the Cartesian axes in which the conventional cell's unit vectors are a = (1.000, 0.000, 0.000), b = (0.000, 1.000, 0.000), c = (0.000, 0.000, 1.000).

| T (K) | xx | yy | zz | yz | xz | xy | Mean as particles | Mean between branches | Mean in total | Width ÷ frequency, capped at 100%, mean by heat capacity |
| --- | --- | --- | --- | --- | --- | --- | --- | --- | --- | --- |
| 50 | 10.685 | 11.241 | 11.220 | 0.000 | 0.000 | 0.000 | 10.948 | 0.100 | 11.049 | 0.5% |
| 100 | 3.624 | 3.845 | 4.006 | 0.000 | 0.000 | 0.000 | 3.494 | 0.331 | 3.825 | 1.4% |
| 150 | 2.449 | 2.619 | 2.729 | 0.000 | 0.000 | 0.000 | 2.134 | 0.464 | 2.599 | 2.3% |
| 200 | 1.999 | 2.147 | 2.219 | 0.000 | 0.000 | 0.000 | 1.582 | 0.540 | 2.122 | 3.0% |
| 300 | 1.601 | 1.745 | 1.751 | 0.000 | 0.000 | 0.000 | 1.080 | 0.619 | 1.699 | 4.4% |
| 400, with 1,000 nm walls | 1.392 | 1.486 | 1.504 | 0.000 | 0.000 | 0.000 | 0.802 | 0.658 | 1.461 | 5.8% |
| 500, with 1,000 nm walls | 1.276 | 1.358 | 1.363 | 0.000 | 0.000 | 0.000 | 0.651 | 0.681 | 1.332 | 7.2% |
| 600, with 1,000 nm walls | 1.196 | 1.270 | 1.266 | 0.000 | 0.000 | 0.000 | 0.549 | 0.695 | 1.244 | 8.6% |
| 750, with 1,000 nm walls | 1.113 | 1.180 | 1.164 | 0.000 | 0.000 | 0.000 | 0.445 | 0.707 | 1.153 | 10.7% |
| 900, with 1,000 nm walls | 1.056 | 1.118 | 1.094 | 0.000 | 0.000 | 0.000 | 0.375 | 0.714 | 1.089 | 12.7% |

At 300 K the principal values are 1.60, 1.74 and 1.75, and the terms between branches give 36% of the mean. From 300 to 600 K the mean goes as T to the power −0.42, where particles with a classical heat capacity would give −1. The value at 50 K hangs on few modes, and is the least sure.

With the heat capacity C, the mean conductivity gives the diffusivity κ/C, which sets how fast a change of temperature spreads, and the effusivity √(κC), which sets how much heat a surface takes up.

| T (K) | κ (W/(m K)) | C (MJ/(m³ K)) | Diffusivity (mm²/s) | Effusivity (W √s/(m² K)) |
| --- | --- | --- | --- | --- |
| 100 | 3.83 | 1.30 | 2.94 | 2230 |
| 300 | 1.70 | 2.35 | 0.722 | 2000 |
| 600, with 1,000 nm walls | 1.24 | 2.66 | 0.468 | 1820 |

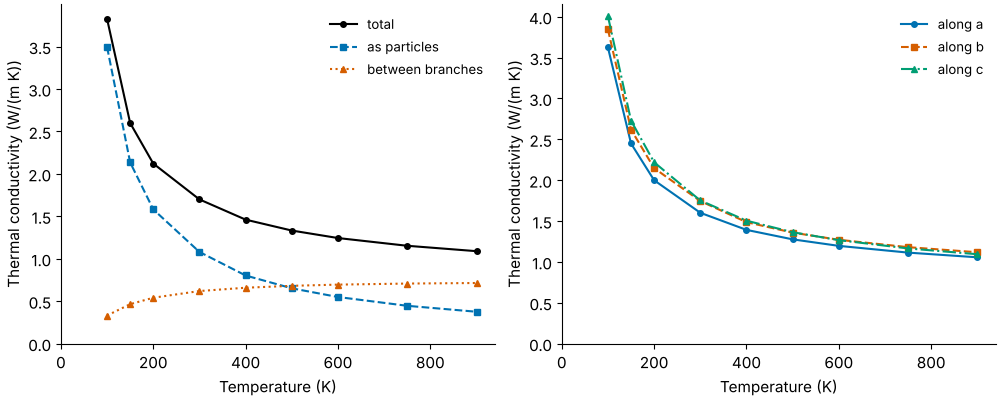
The lattice's thermal conductivity of S4, from the first run (on a mesh, with Lorentzian lines), as the mean over directions with its two parts (left), and in total along the conventional cell's axes (right). From 400 K the points are for walls 1,000 nm apart.

#### Which phonons carry it

| Frequency (THz) | Particle conductivity at 300 K (mW/(m K)) |
| --- | --- |
| 0.00 to 2.46 | 787.2 |
| 2.46 to 4.91 | 98.9 |
| 4.91 to 7.37 | 45.6 |
| 7.37 to 9.83 | 49.9 |
| 9.83 to 12.28 | 0.0 |
| 12.28 to 14.74 | 6.7 |
| 14.74 to 17.19 | 51.3 |
| 17.19 to 19.65 | 28.2 |
| 19.65 to 22.11 | 0.1 |
| 22.11 to 24.56 | 0.0 |
| 24.56 to 27.02 | 0.0 |
| 27.02 to 29.48 | 0.0 |
| 29.48 to 31.93 | 0.0 |
| 31.93 to 34.39 | 0.0 |
| 34.39 to 36.84 | 0.0 |
| 36.84 to 39.30 | 0.0 |
| 39.30 to 41.76 | 0.0 |
| 41.76 to 44.21 | 0.0 |
| 44.21 to 46.67 | 0.0 |
| 46.67 to 49.13 | 11.8 |

| Mean free path up to (nm) | Share of the particle conductivity |
| --- | --- |
| 0.24 | 1.0% |
| 0.48 | 7.3% |
| 0.96 | 16.2% |
| 1.9 | 27.3% |
| 3.9 | 38.2% |
| 7.7 | 50.3% |
| 15 | 69.9% |
| 31 | 79.4% |
| 62 | 87.8% |
| 124 | 98.9% |
| 247 | 98.9% |
| 495 | 98.9% |
| 990 | 98.9% |
| 1982 | 98.9% |
| 3966 | 98.9% |
| 7936 | 98.9% |

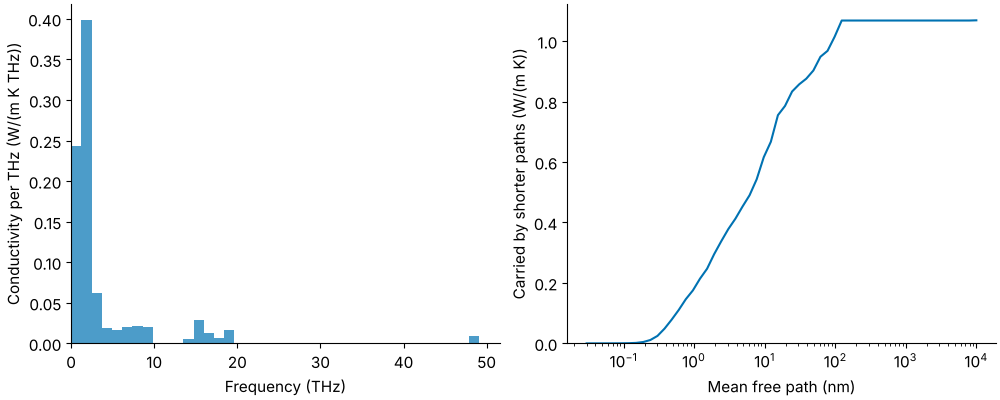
Which phonons of S4 carry the particle part of the conductivity at 300 K, by frequency (left) and accumulated over mean free path (right). Half of it comes from under 1.7 THz, and half from paths shorter than 7.6 nm.

Walls a distance L apart add a rate of about v/L to each mode. This is the mean conductivity with them, taking the terms between branches as unchanged, beside that of an isotopically pure crystal.

| T (K) | Large crystal | L = 10 nm | L = 30 nm | L = 100 nm | L = 1,000 nm | No isotopes |
| --- | --- | --- | --- | --- | --- | --- |
| 100 | 3.83 | 1.31 | 1.93 | 2.65 | 3.57 | 3.84 |
| 300 | 1.70 | 1.23 | 1.40 | 1.55 | 1.67 | unbounded in this theory |
| 600 | unbounded in this theory | 1.08 | 1.15 | 1.21 | 1.24 | unbounded in this theory |

#### Convergence

At 300 K, as means over directions in W/(m K):

| Run | Wave vectors | Range of the constants (Å) | As particles | Between branches | Total |
| --- | --- | --- | --- | --- | --- |
| Main | 125 | 5.28 | 1.080 | 0.619 | 1.699 |
| Coarser mesh | 64 | 5.28 | 0.814 | 0.674 | 1.488 |
| Coarser mesh and shorter range | 64 | 4.33 | 0.755 | 0.674 | 1.429 |

The bar below also uses the test against r²SCAN+rVV10 that was made for the thermal expansion, in which the potential's harmonic forces were 0.98 times DFT's, and its anharmonic ones 0.99 times.

The runs' differences give an error bar on the mean at 300 K. Where the finer mesh gives more, what a mesh misses is taken to go as its spacing. The particle part goes as the harmonic constants to the power 3.5, over the square of the cubic ones, and the coherence roughly as the root of the harmonic ones. Scaling each set to match DFT's forces gives the last two rows.

| Source | Arithmetic | Change (W/(m K)) |
| --- | --- | --- |
| Mesh, carried on to an endless one | (1.699 − 1.488)/(∛(125/64) − 1) | 0.844 |
| Range of the constants | 1.429 − 1.488 | −0.059 |
| The potential against DFT, in the particle part | 1.080 × (0.99²/0.98^3.5 − 1) | 0.056 |
| The potential against DFT, in the coherence | 0.619 × (1/√0.98 − 1) | 0.006 |

The root of the sum of their squares is 0.848 W/(m K).

A finite mesh misses the longest sound waves, and relaxation times treat collisions that keep the crystal momentum as if they resisted the flow. Both tend to make the value too low, and leaving out four-phonon scattering and defects makes it too high.

### The polymorph's values

At 300 K the mean is 1.7 ± 0.8 W/(m K). That bar is the mean's alone, and covers the mesh and the range of the third-order constants, and the potential's difference from DFT. It doesn't cover the harmonic supercell's size, four-phonon scattering, the shift of frequencies with temperature or defects, which may matter more.

At 300 K S4 conducts 1.60, 1.74 and 1.75 W/(m K) along its conventional axes a, b and c. Half of its particle part comes from mean free paths under 7.6 nm, and grains of 30 nm would bring the mean down to 1.40 W/(m K).

Some modes of S4 have almost no three-phonon decay, and would carry an unbounded share as they fill. So from 400 K its values are for walls 1,000 nm apart. In S4 a coarser mesh changes the value at 300 K by −12%, so it isn't converged to better than that. The potential has no spins, so magnetic order, its heat capacity and its coupling to the lattice are left out. In S4 44% of the rms force at 100 K isn't harmonic, so its values at that temperature and above are rough. No separate long-range electric term is added to the phonons, so the splitting of longitudinal from transverse optical modes is missing at Γ and rough near it. The values are for a perfect crystal, and assume that the phase survives at each temperature.



## Powder patterns and thermal motion of polymorph S4

DFT here is VASP in r²SCAN+rVV10.

The phonons here are calculated in the learned interatomic potential that was used for the structure search.

A powder pattern is how a laboratory would recognise the phase. The lines' places follow from the cell by Bragg's law, λ = 2d sin θ, and their strengths from the structure factor F = Σ f·exp(−2π² g·U·g)·exp(2πi g·r), summed over the atoms. Here g is the reciprocal vector of length 1/d, r an atom's place, U its tensor of mean square displacements, and f its scattering strength. For X-rays f starts at the atomic number and falls with sin θ/λ, and for neutrons it's a fixed length, which doesn't grow with the atomic number. Both come from standard tables for neutral, natural atoms. The wavelength is set to λ = 1.5406 Å (copper Kα₁) throughout.

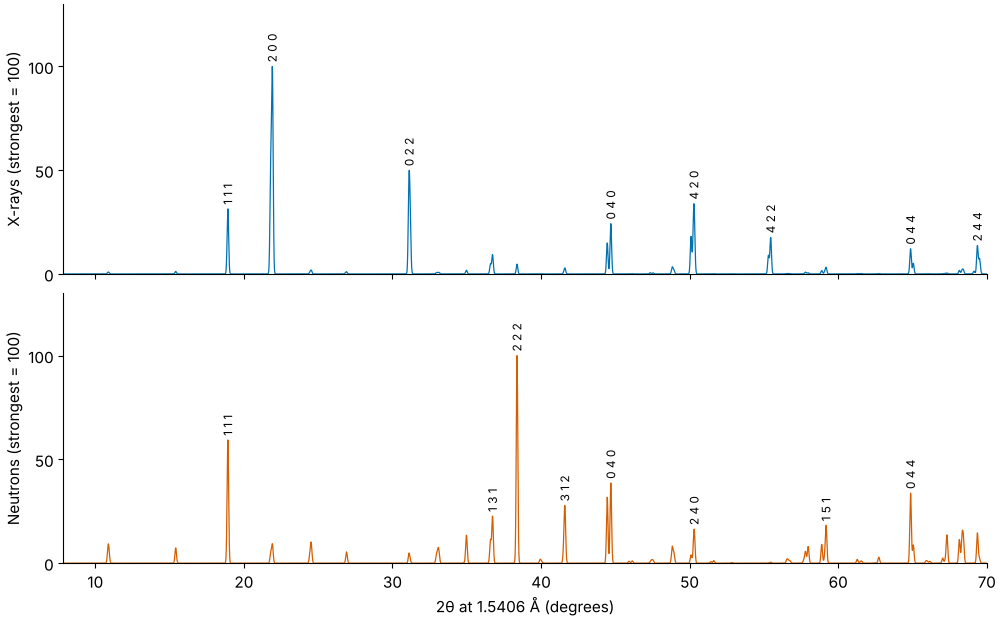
The calculated powder pattern of S4, for X-rays (top) and neutrons (bottom). Lines are given a full width of 0.12°, and some strong peaks are labelled, in the conventional cell of S4, by the reflection that adds the most at their top.

### Polymorph S4

DFT's static cell, in P222, has a = 8.047, b = 8.056 and c = 8.125 Å, with α = 90.0°, β = 90.0° and γ = 90.0°. The thermal strain comes from the learned potential's phonons in twelve strained cells. To first order it is the elastic compliance times Σ E·γ/V, where E is a mode's energy with its zero-point part, γ its Grüneisen tensor and V the volume. At 300 K that gives 0.73%, 0.57% and 0.25% along a, b and c. The cell then has a = 8.106, b = 8.102 and c = 8.145 Å, with α = 90.0°, β = 90.0° and γ = 90.0°, which is 1.6% larger in volume. The fractional coordinates are left as DFT's.

#### Thermal motion

An atom of mass m has U = Σ E·e·e*/(m·ω²), averaged over the mesh's wave vectors and summed over the branches, where E is a mode's energy with its zero-point part and e the atom's part of its eigenvector. These come from the learned potential's harmonic phonons, on a mesh of 8×8×8. A finite mesh misses a little of the longest waves' motion. At 300 K the distinct sites have the following, in Å², with B = 8π²U for the mean.

| Element and Wyckoff letter | x | y | z | Least U | Middle | Greatest | Mean U | B |
| --- | --- | --- | --- | --- | --- | --- | --- | --- |
| O l | 0.5748 | 0.5000 | 0.5000 | 0.0163 | 0.0203 | 0.0344 | 0.0237 | 1.87 |
| O p | 0.5000 | 0.9253 | 0.5000 | 0.0189 | 0.0229 | 0.0379 | 0.0266 | 2.10 |
| F u | 0.7840 | 0.2431 | 0.4865 | 0.0069 | 0.0205 | 0.0226 | 0.0167 | 1.32 |
| F u | 0.4873 | 0.2859 | 0.7505 | 0.0073 | 0.0175 | 0.0199 | 0.0149 | 1.18 |
| F u | 0.0026 | 0.2094 | 0.7748 | 0.0070 | 0.0239 | 0.0283 | 0.0197 | 1.56 |
| F u | 0.7390 | 0.2563 | 0.0018 | 0.0066 | 0.0271 | 0.0320 | 0.0219 | 1.73 |
| F u | 0.2044 | 0.5080 | 0.2468 | 0.0072 | 0.0194 | 0.0282 | 0.0183 | 1.44 |
| F u | 0.7180 | 0.9928 | 0.7590 | 0.0071 | 0.0184 | 0.0272 | 0.0175 | 1.39 |
| Mn u | 0.7486 | 0.2512 | 0.7457 | 0.0070 | 0.0075 | 0.0077 | 0.0074 | 0.59 |
| Sn u | 0.2432 | 0.2495 | 0.7567 | 0.0059 | 0.0064 | 0.0065 | 0.0062 | 0.49 |

| T (K) | Mean U of O | Mean U of F | Mean U of Mn | Mean U of Sn |
| --- | --- | --- | --- | --- |
| 0 | 0.0066 | 0.0048 | 0.0019 | 0.0011 |
| 100 | 0.0101 | 0.0075 | 0.0030 | 0.0023 |
| 200 | 0.0173 | 0.0126 | 0.0051 | 0.0043 |
| 300 | 0.0251 | 0.0182 | 0.0074 | 0.0062 |
| 400 | 0.0330 | 0.0238 | 0.0098 | 0.0083 |
| 600 | 0.0491 | 0.0353 | 0.0145 | 0.0123 |
| 900 | 0.0733 | 0.0527 | 0.0216 | 0.0185 |

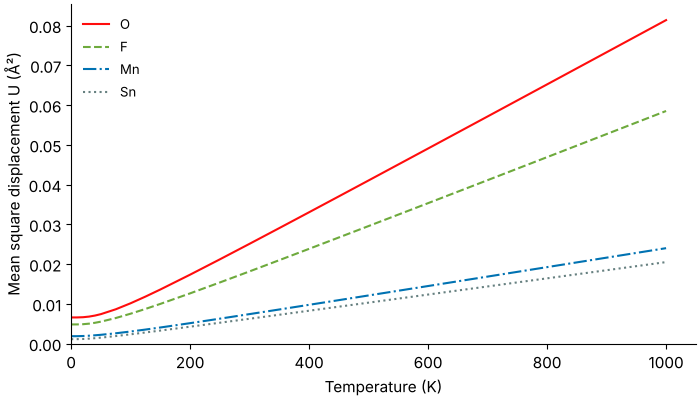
The harmonic mean square displacement along one direction in S4, averaged over directions and over each element's atoms. What remains at 0 K is zero-point motion.

#### The strongest X-ray line, worked through

For 0 0 2, d = 4.0727 Å, so 2θ = 21.81° and sin θ/λ = 0.1228 per Å. Each element's sum is over its atoms in the calculated cell of 36, and holds their phases and thermal factors.

| Element | f (electrons) | Sum, real part | Imaginary part |
| --- | --- | --- | --- |
| O | 6.91 | 3.875 | 0.000 |
| F | 7.99 | −7.465 | 0.000 |
| Mn | 21.76 | −3.961 | 0.000 |
| Sn | 44.98 | −3.958 | 0.000 |

Adding f times each sum gives |F| = 297.1 electrons. The line's strength is |F|² times the number of equivalent reflections, 2, times the Lorentz and polarisation factor (1 + cos²2θ)/(sin²θ·cos θ) = 53.0. Neutrons have the same form without the factor 1 + cos²2θ.

#### Lines

From 2θ = 3.1° to 70°, 80 distinct reflections reach 1% of the strongest for X-rays or for neutrons. Reflections that overlap are listed apart.

| h k l | d (Å) | 2θ (°) | Equivalents | X-ray F (electrons) | X-ray strength (strongest = 100) | Neutron F (fm) | Neutron strength (strongest = 100) |
| --- | --- | --- | --- | --- | --- | --- | --- |
| 0 0 1 | 8.1453 | 10.85 | 2 | 16.8 | 1.3 | 16.2 | 5.6 |
| 1 0 0 | 8.1057 | 10.91 | 2 | 13.6 | 0.9 | 15.5 | 5.0 |
| 1 0 1 | 5.7456 | 15.41 | 4 | 23.3 | 2.5 | 18.5 | 7.3 |
| 1 1 1 | 4.6868 | 18.92 | 8 | 102.6 | 64.1 | 45.7 | 59.4 |
| 0 0 2 | 4.0727 | 21.81 | 2 | 297.1 | 100.0 | 29.6 | 4.7 |
| 2 0 0 | 4.0529 | 21.91 | 2 | 293.4 | 96.5 | 27.9 | 4.2 |
| 0 2 0 | 4.0511 | 21.92 | 2 | 296.9 | 98.8 | 30.1 | 4.8 |
| 1 0 2 | 3.6391 | 24.44 | 4 | 27.6 | 1.4 | 19.8 | 3.4 |
| 2 0 1 | 3.6285 | 24.51 | 4 | 25.0 | 1.1 | 18.9 | 3.1 |
| 0 2 1 | 3.6273 | 24.52 | 4 | 27.0 | 1.3 | 20.4 | 3.6 |
| 1 2 0 | 3.6238 | 24.55 | 4 | 26.6 | 1.2 | 18.4 | 2.9 |
| 1 2 1 | 3.3109 | 26.91 | 8 | 21.9 | 1.4 | 19.3 | 5.4 |
| 2 0 2 | 2.8728 | 31.11 | 4 | 201.8 | 43.6 | 18.9 | 1.9 |
| 0 2 2 | 2.8722 | 31.11 | 4 | 198.4 | 42.1 | 21.9 | 2.6 |
| 2 2 0 | 2.8652 | 31.19 | 4 | 209.6 | 46.7 | 13.7 | 1.0 |
| 0 0 3 | 2.7151 | 32.96 | 2 | 53.1 | 1.3 | 39.7 | 3.9 |
| 1 2 2 | 2.7072 | 33.06 | 8 | 18.2 | 0.6 | 21.5 | 4.5 |
| 2 2 1 | 2.7029 | 33.12 | 8 | 12.1 | 0.3 | 14.5 | 2.0 |
| 3 0 0 | 2.7019 | 33.13 | 2 | 45.7 | 1.0 | 27.7 | 1.9 |
| 3 0 1 | 2.5645 | 34.96 | 4 | 36.5 | 1.1 | 33.2 | 4.8 |
| 3 1 0 | 2.5631 | 34.98 | 4 | 37.8 | 1.2 | 30.1 | 4.0 |
| 1 3 0 | 2.5623 | 34.99 | 4 | 39.6 | 1.3 | 31.5 | 4.4 |
| 1 1 3 | 2.4536 | 36.59 | 8 | 79.7 | 9.6 | 36.6 | 10.8 |
| 3 1 1 | 2.4449 | 36.73 | 8 | 79.1 | 9.3 | 37.1 | 11.1 |
| 1 3 1 | 2.4442 | 36.74 | 8 | 80.8 | 9.7 | 37.8 | 11.5 |
| 2 2 2 | 2.3434 | 38.38 | 8 | 84.4 | 9.6 | 116.1 | 100.0 |
| 2 0 3 | 2.2557 | 39.94 | 4 | 10.2 | 0.1 | 19.9 | 1.4 |
| 1 2 3 | 2.1729 | 41.53 | 8 | 30.3 | 1.0 | 30.0 | 5.8 |
| 3 1 2 | 2.1693 | 41.60 | 8 | 49.5 | 2.8 | 45.1 | 13.1 |
| 1 3 2 | 2.1688 | 41.61 | 8 | 47.8 | 2.6 | 43.7 | 12.3 |
| 0 0 4 | 2.0363 | 44.45 | 2 | 353.9 | 30.5 | 149.1 | 31.8 |
| 4 0 0 | 2.0264 | 44.68 | 2 | 318.7 | 24.5 | 113.6 | 18.3 |
| 0 4 0 | 2.0256 | 44.70 | 2 | 329.1 | 26.1 | 122.0 | 21.1 |
| 1 1 4 | 1.9188 | 47.34 | 8 | 37.4 | 1.2 | 8.9 | 0.4 |
| 4 1 1 | 1.9110 | 47.54 | 8 | 34.5 | 1.0 | 16.0 | 1.3 |
| 3 1 3 | 1.8638 | 48.82 | 8 | 65.2 | 3.4 | 28.6 | 4.0 |
| 1 3 3 | 1.8635 | 48.83 | 8 | 65.5 | 3.4 | 27.9 | 3.8 |
| 3 3 1 | 1.8597 | 48.94 | 8 | 67.9 | 3.6 | 30.8 | 4.6 |
| 2 0 4 | 1.8196 | 50.09 | 4 | 223.8 | 18.6 | 30.7 | 2.2 |
| 0 2 4 | 1.8194 | 50.10 | 4 | 220.9 | 18.1 | 27.4 | 1.7 |
| 4 0 2 | 1.8143 | 50.25 | 4 | 223.6 | 18.5 | 32.9 | 2.5 |
| 0 4 2 | 1.8136 | 50.27 | 4 | 220.6 | 17.9 | 28.0 | 1.8 |
| 4 2 0 | 1.8123 | 50.31 | 4 | 241.9 | 21.6 | 52.6 | 6.4 |
| 2 4 0 | 1.8119 | 50.32 | 4 | 247.4 | 22.5 | 56.9 | 7.5 |
| 2 2 4 | 1.6598 | 55.30 | 8 | 174.1 | 18.0 | 6.3 | 0.2 |
| 4 2 2 | 1.6558 | 55.45 | 8 | 175.9 | 18.2 | 5.8 | 0.1 |
| 2 4 2 | 1.6554 | 55.46 | 8 | 173.7 | 17.8 | 9.6 | 0.4 |
| 3 0 4 | 1.6262 | 56.55 | 4 | 35.7 | 0.4 | 29.4 | 1.7 |
| 1 0 5 | 1.5971 | 57.67 | 4 | 18.5 | 0.1 | 24.2 | 1.1 |
| 3 1 4 | 1.5944 | 57.78 | 8 | 39.2 | 0.8 | 26.7 | 2.6 |
| 1 3 4 | 1.5942 | 57.79 | 8 | 40.0 | 0.9 | 26.9 | 2.7 |
| 4 1 3 | 1.5923 | 57.86 | 8 | 28.0 | 0.4 | 16.5 | 1.0 |
| 5 1 0 | 1.5896 | 57.97 | 4 | 31.1 | 0.3 | 39.7 | 2.9 |
| 1 5 0 | 1.5890 | 57.99 | 4 | 33.0 | 0.3 | 41.8 | 3.2 |
| 1 1 5 | 1.5670 | 58.89 | 8 | 79.9 | 3.3 | 50.1 | 9.0 |
| 3 3 3 | 1.5623 | 59.09 | 8 | 59.2 | 1.8 | 25.5 | 2.3 |
| 5 1 1 | 1.5602 | 59.17 | 8 | 77.9 | 3.1 | 50.1 | 9.0 |
| 1 5 1 | 1.5596 | 59.20 | 8 | 81.3 | 3.4 | 51.2 | 9.4 |
| 0 2 5 | 1.5114 | 61.28 | 4 | 32.9 | 0.3 | 27.5 | 1.3 |
| 2 5 1 | 1.4796 | 62.75 | 8 | 18.9 | 0.2 | 21.2 | 1.5 |
| 4 0 4 | 1.4364 | 64.86 | 4 | 241.4 | 12.1 | 99.9 | 15.6 |
| 0 4 4 | 1.4361 | 64.88 | 4 | 249.9 | 13.0 | 109.0 | 18.5 |
| 4 4 0 | 1.4326 | 65.05 | 4 | 225.0 | 10.5 | 74.9 | 8.7 |
| 2 2 5 | 1.4162 | 65.90 | 8 | 0.5 | 0.0 | 18.4 | 1.0 |
| 3 0 5 | 1.3951 | 67.03 | 4 | 25.3 | 0.1 | 39.6 | 2.3 |
| 5 0 3 | 1.3919 | 67.20 | 4 | 23.9 | 0.1 | 27.9 | 1.2 |
| 5 3 0 | 1.3900 | 67.31 | 4 | 51.4 | 0.5 | 70.2 | 7.3 |
| 3 5 0 | 1.3897 | 67.32 | 4 | 47.5 | 0.4 | 65.5 | 6.3 |
| 3 1 5 | 1.3749 | 68.15 | 8 | 67.7 | 1.7 | 43.0 | 5.4 |
| 1 3 5 | 1.3747 | 68.16 | 8 | 69.9 | 1.8 | 45.4 | 6.0 |
| 5 1 3 | 1.3718 | 68.32 | 8 | 69.2 | 1.8 | 46.1 | 6.2 |
| 1 5 3 | 1.3714 | 68.34 | 8 | 70.8 | 1.9 | 46.9 | 6.4 |
| 5 3 1 | 1.3702 | 68.42 | 8 | 69.0 | 1.8 | 43.6 | 5.5 |
| 3 5 1 | 1.3699 | 68.43 | 8 | 70.3 | 1.8 | 43.3 | 5.4 |
| 0 0 6 | 1.3576 | 69.14 | 2 | 171.8 | 2.7 | 14.5 | 0.2 |
| 4 2 4 | 1.3538 | 69.36 | 8 | 192.7 | 13.4 | 46.7 | 6.2 |
| 2 4 4 | 1.3536 | 69.37 | 8 | 199.3 | 14.3 | 54.3 | 8.4 |
| 4 4 2 | 1.3514 | 69.50 | 8 | 178.9 | 11.5 | 28.3 | 2.3 |
| 6 0 0 | 1.3510 | 69.53 | 2 | 153.6 | 2.1 | 5.3 | 0.0 |
| 0 6 0 | 1.3504 | 69.56 | 2 | 166.2 | 2.5 | 7.4 | 0.0 |

### Limits

As a test, six supercells were drawn from the harmonic phonons' own distribution of displacements, with zero-point motion. This is the rms force that the harmonic constants miss in them, as a share of the whole, at the first of 100, 300 and 600 K where it passes 40%. The test's supercell is smaller than the phonons', and has harmonic constants of its own. A large share need not shift an element's mean frequency much.

| T (K) | All atoms of S4 | O | F | Mn | Sn |
| --- | --- | --- | --- | --- | --- |
| 100 | 44% | 62% | 17% | 25% | 20% |

Texture, absorption, anomalous scattering and diffuse scattering are left out. The neutron pattern is the nuclei's alone, with no magnetic lines. In S4 44% of the rms force at 100 K isn't harmonic, so its values at that temperature and above are rough. No separate long-range electric term is added to the phonons, so the splitting of longitudinal from transverse optical modes is missing at Γ and rough near it. Fluorescence from Mn would raise the background at this wavelength (copper Kα₁).



Further known sources of error: the mesh of k-points or wave vectors.

## Local structure and the atoms' vibrations of polymorph S4

The phonons here are calculated in the learned interatomic potential that was used for the structure search.

Total scattering and X-ray absorption fine structure see distances between atoms, blurred by vibration. Neighbours tend to move together, so the blur is less than their separate motions would give. For two atoms joined by the unit vector d, the mean square relative displacement is σ² = d·U₁·d + d·U₂·d − 2⟨(d·u₁)(d·u₂)⟩, where U is an atom's own mean square displacement and the last term is summed over all the phonons with their phases.

### Polymorph S4

The phonons are the learned potential's, from a supercell of 3024 atoms and a mesh of 8×8×8 wave vectors. Distances are those of its static structure, with no thermal expansion.

#### Near contacts

Each row is a set of contacts that symmetry makes equal, in the first shell of its two elements. Two elements are listed if their shortest distance is within 1.25 times the larger of their nearest-neighbour distances. A shell ends at the widest gap in their distances that begins within 1.35 times the shortest. σ² is in Å². The last column is the share of the two atoms' separate motion at 300 K that their moving together removes.

| Pair | Length (Å) | In the primitive cell | σ² at 20 K | σ² at 100 K | σ² at 200 K | σ² at 300 K | σ² at 450 K | σ² at 600 K | Correlation |
| --- | --- | --- | --- | --- | --- | --- | --- | --- | --- |
| O–O | 1.199 | 1 | 0.0013 | 0.0013 | 0.0013 | 0.0013 | 0.0013 | 0.0013 | 97% |
| O–O | 1.200 | 1 | 0.0013 | 0.0013 | 0.0013 | 0.0013 | 0.0013 | 0.0013 | 96% |
| Mn–F | 2.093 | 4 | 0.0030 | 0.0033 | 0.0042 | 0.0053 | 0.0073 | 0.0094 | 61% |
| Mn–F | 2.095 | 4 | 0.0031 | 0.0034 | 0.0043 | 0.0055 | 0.0075 | 0.0096 | 65% |
| Mn–F | 2.113 | 4 | 0.0032 | 0.0035 | 0.0045 | 0.0058 | 0.0081 | 0.0104 | 61% |
| Mn–F | 2.116 | 4 | 0.0032 | 0.0036 | 0.0046 | 0.0060 | 0.0083 | 0.0107 | 61% |
| Mn–F | 2.137 | 4 | 0.0033 | 0.0038 | 0.0050 | 0.0065 | 0.0091 | 0.0118 | 57% |
| Mn–F | 2.140 | 4 | 0.0034 | 0.0038 | 0.0051 | 0.0066 | 0.0092 | 0.0120 | 55% |
| Sn–F | 1.948 | 4 | 0.0018 | 0.0018 | 0.0019 | 0.0022 | 0.0027 | 0.0032 | 84% |
| Sn–F | 1.948 | 4 | 0.0018 | 0.0018 | 0.0019 | 0.0021 | 0.0026 | 0.0032 | 83% |
| Sn–F | 1.957 | 4 | 0.0019 | 0.0019 | 0.0020 | 0.0022 | 0.0028 | 0.0034 | 84% |
| Sn–F | 1.958 | 4 | 0.0019 | 0.0019 | 0.0020 | 0.0022 | 0.0028 | 0.0034 | 84% |
| Sn–F | 1.966 | 4 | 0.0019 | 0.0019 | 0.0021 | 0.0023 | 0.0029 | 0.0036 | 83% |
| Sn–F | 1.967 | 4 | 0.0019 | 0.0020 | 0.0021 | 0.0023 | 0.0029 | 0.0036 | 82% |

Where a shell is narrow, a measurement sees its thermal σ² and the static variance of its lengths added together. By kind, and split at any gap of over 0.2 Å, these are:

| Pair | Contacts in the primitive cell | Mean length (Å) | Static variance (Å²) | Thermal σ² at 20 K (Å²) | At 300 K | Range of lengths (Å) | Range of σ² at 300 K |
| --- | --- | --- | --- | --- | --- | --- | --- |
| O–O | 2 | 1.200 | 0.0000 | 0.0013 | 0.0013 | 1.199 to 1.200 | 0.0013 to 0.0013 |
| Mn–F | 24 | 2.116 | 0.0003 | 0.0032 | 0.0060 | 2.093 to 2.140 | 0.0053 to 0.0066 |
| Sn–F | 24 | 1.957 | 0.0001 | 0.0019 | 0.0022 | 1.948 to 1.967 | 0.0021 to 0.0023 |

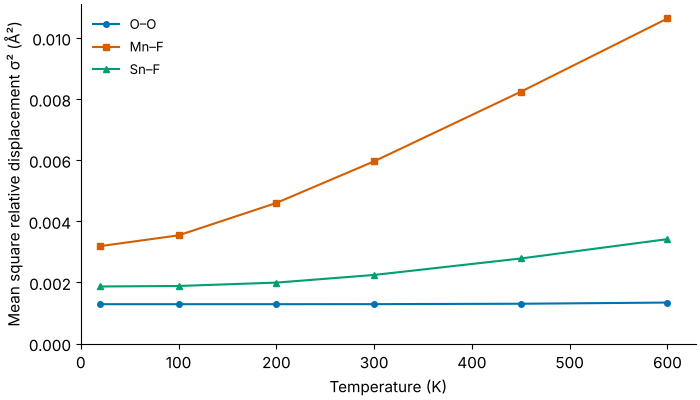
The mean σ² of each kind of near contact in S4. A stiff bond has a small value that rises slowly.

#### Pair distribution

Every pair within 13.5 Å adds a Gaussian of variance σ² at its distance. With ρᵢⱼ(r) the pairs of two elements per Å and per atom, each counted from both of its atoms, ρ the atoms per Å³ and w an element's weight, G(r) = Σ wᵢ·wⱼ·ρᵢⱼ(r)/(⟨w⟩²·r) − 4πr·ρ. Here ρ = 1/14.672. For X-rays w is taken as the atomic number, and for neutrons it is the natural element's scattering length in pymatgen's table. That length is negative for Mn, whose pairs with the other elements give negative peaks. At 300 K, in 1/Å²:

| r (Å) | X-rays | neutrons |
| --- | --- | --- |
| 1.20 | −0.74 | 0.55 |
| 1.30 | −1.11 | −1.08 |
| 1.40 | −1.20 | −1.20 |
| 1.50 | −1.28 | −1.28 |
| 1.60 | −1.37 | −1.37 |
| 1.70 | −1.46 | −1.46 |
| 1.80 | −1.49 | −1.50 |
| 1.90 | 4.02 | 2.89 |
| 2.00 | 6.63 | 3.11 |
| 2.10 | 1.40 | −4.71 |
| 2.20 | −0.23 | −3.49 |
| 2.30 | −1.74 | −2.04 |
| 2.40 | −1.94 | −1.56 |
| 2.50 | −1.80 | −0.58 |
| 2.60 | −1.32 | 1.78 |
| 2.70 | −0.61 | 4.97 |
| 2.80 | −0.43 | 5.78 |
| 2.90 | −0.88 | 3.67 |
| 3.00 | −1.29 | 1.45 |
| 3.10 | −1.41 | 0.10 |
| 3.20 | −1.44 | −0.62 |
| 3.30 | −1.67 | −0.98 |
| 3.40 | −2.09 | −1.19 |
| 3.50 | −2.43 | −1.35 |
| 3.60 | −2.57 | −1.60 |
| 3.70 | −2.54 | −1.93 |
| 3.80 | −2.23 | −1.88 |
| 3.90 | −0.04 | −1.10 |
| 4.00 | 5.75 | −3.11 |
| 4.10 | 5.14 | −3.22 |
| 4.20 | 0.67 | −1.57 |
| 4.30 | 0.65 | −1.15 |
| 4.40 | 1.71 | −0.82 |
| 4.50 | 2.49 | 0.31 |
| 4.60 | 2.54 | 1.66 |
| 4.70 | 1.71 | 2.50 |
| 4.80 | 0.27 | 2.60 |
| 4.90 | −1.20 | 2.22 |
| 5.00 | −2.28 | 1.67 |
| 5.10 | −2.92 | 1.03 |
| 5.20 | −3.31 | 0.27 |
| 5.30 | −3.54 | −0.49 |
| 5.40 | −3.17 | −0.80 |
| 5.50 | −0.77 | −0.18 |
| 5.60 | 3.73 | 1.13 |
| 5.70 | 6.95 | 1.89 |
| 5.80 | 6.57 | 1.29 |
| 5.90 | 3.85 | −0.32 |
| 6.00 | 2.24 | −1.02 |
| 6.10 | 2.06 | 0.23 |
| 6.20 | 1.18 | 0.61 |
| 6.30 | −0.64 | −0.10 |
| 6.40 | −1.96 | −0.41 |
| 6.50 | −2.84 | −0.63 |
| 6.60 | −3.40 | −0.92 |
| 6.70 | −3.54 | −1.14 |
| 6.80 | −2.62 | −1.28 |
| 6.90 | 0.07 | −1.30 |
| 7.00 | 2.48 | −0.77 |
| 7.10 | 2.14 | 0.41 |
| 7.20 | 0.97 | 1.29 |
| 7.30 | 0.27 | 1.26 |
| 7.40 | −0.89 | 0.69 |
| 7.50 | −2.57 | 0.19 |
| 7.60 | −3.96 | 0.01 |
| 7.70 | −4.66 | −0.03 |
| 7.80 | −4.70 | −0.16 |
| 7.90 | −3.57 | −0.22 |
| 8.00 | 0.05 | 0.24 |

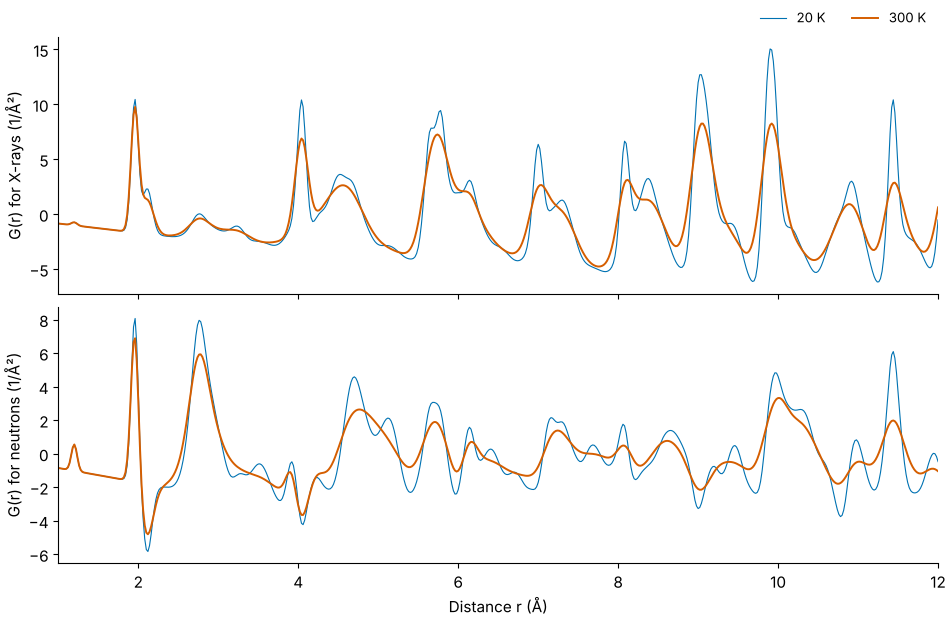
The reduced pair distribution function of S4 at 20 and 300 K, weighted for X-rays and for neutrons. The peaks' widths come from harmonic vibration alone, with no instrument's blur.

#### Kinetic energies and isotopes

An atom's kinetic energy K is half of its share of every mode's energy, and its mean force constant is its mass times its mean square angular frequency. K exceeds the classical 3kT/2 by an amount that, when hot, goes as the force constant over the mass, so among one element's sites the stiffest draws the heavy isotopes most. Modes too soft to count elsewhere are given their classical energy here. For a nominal isotope one unit heavier than the element's mean mass m, whether or not it has one, ln β = (K/kT − 3/2)/(m + 1), to first order in the mass. For the first site below at 300 K that is (59.369/25.852 − 1.5)/(16.00 + 1) = 46.86×10⁻³. Between two phases at equilibrium the difference of their 1000 ln β is the vibrational part of the fractionation, per thousand. In the heaviest elements the nucleus's size matters more.

| Element | Atoms | Nearest neighbour (Å) | K at 20 K (meV) | K at 300 K | K at 600 K | Force constant (N/m) | 1000 ln β at 300 K | At 600 K |
| --- | --- | --- | --- | --- | --- | --- | --- | --- |
| O | 2 | 1.200 | 37.712 | 59.369 | 91.834 | 441 | 46.86 | 16.25 |
| O | 2 | 1.199 | 37.451 | 59.393 | 91.880 | 443 | 46.91 | 16.30 |
| F | 4 | 1.967 | 27.669 | 46.938 | 81.901 | 134 | 15.78 | 4.20 |
| F | 4 | 1.966 | 28.032 | 47.043 | 81.956 | 136 | 15.99 | 4.26 |
| F | 4 | 1.948 | 27.572 | 47.459 | 82.234 | 145 | 16.79 | 4.52 |
| F | 4 | 1.948 | 27.181 | 47.404 | 82.212 | 144 | 16.69 | 4.50 |
| F | 4 | 1.958 | 27.460 | 47.129 | 82.029 | 138 | 16.15 | 4.33 |
| F | 4 | 1.957 | 27.595 | 47.184 | 82.061 | 139 | 16.26 | 4.36 |
| Mn | 4 | 2.093 | 19.148 | 42.265 | 79.338 | 156 | 2.41 | 0.62 |
| Sn | 4 | 1.948 | 21.726 | 44.634 | 80.671 | 600 | 1.89 | 0.50 |

### Limits

As a test, six supercells were drawn from the harmonic phonons' own distribution of displacements, with zero-point motion. This is the rms force that the harmonic constants miss in them, as a share of the whole, at the first of 100, 300 and 600 K where it passes 40%. The test's supercell is smaller than the phonons', and has harmonic constants of its own. A large share need not shift an element's mean frequency much.

| T (K) | All atoms of S4 | O | F | Mn | Sn |
| --- | --- | --- | --- | --- | --- |
| 100 | 44% | 62% | 17% | 25% | 20% |

The motion is harmonic, so the peaks are symmetric. These values have no error bar of their own. The potential has no spins, so magnetic order, its heat capacity and its coupling to the lattice are left out. In S4 44% of the rms force at 100 K isn't harmonic, so its values at that temperature and above are rough. No separate long-range electric term is added to the phonons, so the splitting of longitudinal from transverse optical modes is missing at Γ and rough near it.

## Optical properties of MnSnOF6 in polymorph S4

It is one ordered structure, in space group P222.

#### Set-up

The cell has 36 atoms, and these vectors in Å, which fix the axes x, y and z and all fractional coordinates: a₁ = (8.0466, 0.0000, 0.0000); a₂ = (0.0000, 8.0563, 0.0000); a₃ = (0.0000, 0.0000, 8.1247). The ground state is that of r²SCAN+rVV10 in VASP, at 600 eV on a 2×2×2 mesh, with 308 valence electrons. A Hubbard U − J of 1.7 eV on the d shell of Mn is added, as calculated in VASP for this composition, chosen within the range tried to match HSE06's moment, and the structure is kept as it was relaxed, without a U and with the relaxation's own spins. The spins are in the lowest collinear order that was found for a cell of 36 atoms, with opposed sublattices.

```
       N       E                     dE             d eps       ncg     rms          rms(c)
DAV:   1     0.931514935139E+04    0.93151E+04   -0.11225E+05 11496   0.856E+03
DAV:   2     0.399071086133E+04   -0.53244E+04   -0.46033E+04  8952   0.241E+03
DAV:   3     0.905453700662E+03   -0.30853E+04   -0.28951E+04 10328   0.961E+02
DAV:   4    -0.122580374224E+03   -0.10280E+04   -0.95338E+03 11784   0.650E+02
DAV:   5    -0.386547212236E+03   -0.26397E+03   -0.24790E+03 12040   0.503E+02
DAV:   6    -0.456502447880E+03   -0.69955E+02   -0.67023E+02 12288   0.305E+02    0.699E+01
DAV:   7    -0.334192174730E+03    0.12231E+03   -0.23651E+02 11872   0.200E+02    0.441E+01
DAV:   8    -0.339696600888E+03   -0.55044E+01   -0.57819E+01 12280   0.950E+01    0.350E+01
DAV:   9    -0.338077773916E+03    0.16188E+01   -0.37780E+01 12176   0.919E+01    0.179E+01
DAV:  10    -0.339835903403E+03   -0.17581E+01   -0.11327E+01 11720   0.465E+01    0.122E+01
DAV:  11    -0.340232989687E+03   -0.39709E+00   -0.28449E+00 12168   0.207E+01    0.623E+00
DAV:  12    -0.340185119147E+03    0.47871E-01   -0.10931E+00 11464   0.186E+01    0.251E+00
DAV:  13    -0.340216128643E+03   -0.31009E-01   -0.34542E-01 12280   0.556E+00    0.154E+00
DAV:  14    -0.340217011105E+03   -0.88246E-03   -0.13738E-01 11368   0.717E+00    0.102E+00
DAV:  15    -0.340208398324E+03    0.86128E-02   -0.44824E-02 11240   0.435E+00    0.280E-01
DAV:  16    -0.340210398636E+03   -0.20003E-02   -0.14843E-02 12224   0.109E+00    0.225E-01
DAV:  17    -0.340210150746E+03    0.24789E-03   -0.28488E-03 11776   0.849E-01    0.976E-02
DAV:  18    -0.340210091656E+03    0.59090E-04   -0.97527E-04 11832   0.275E-01    0.309E-02
DAV:  19    -0.340210110321E+03   -0.18665E-04   -0.22318E-04  9240   0.169E-01    0.233E-02
DAV:  20    -0.340210142482E+03   -0.32161E-04   -0.38562E-05  5664   0.778E-02    0.117E-02
DAV:  21    -0.340210167651E+03   -0.25170E-04   -0.19168E-05  5288   0.631E-02    0.391E-03
DAV:  22    -0.340210191242E+03   -0.23591E-04   -0.92618E-06  5112   0.592E-02    0.644E-03
DAV:  23    -0.340210197832E+03   -0.65905E-05   -0.59312E-06  5016   0.317E-02
   1 F= -.34021020E+03 E0= -.34021020E+03  d E =-.260572E-11  mag=     4.0001
```

Its density was then held while many empty bands were found on other meshes. ε₂ is the sum of the squared dipoles of all the vertical transitions at each energy, integrated by tetrahedra, and ε₁ follows from it by the Kramers–Kronig relation. This treats electrons and holes as independent, so it has no excitons, no local fields and no transitions that need a phonon. These are the optical run's main settings.

```
ENCUT = 600
NBANDS = 313
ISMEAR = -5
SIGMA = 0.03
ISPIN = 2
LDAU = True
LDAUL = -1 -1 2 -1
LDAUU = 0.0 0.0 1.7 0.0
METAGGA = R2SCAN
LUSE_VDW = True
BPARAM = 11.95
CPARAM = 0.0093
ICHARG = 11
LOPTICS = True
OMEGAMAX = 120
NEDOS = 12001
CSHIFT = 1e-06
```

#### Convergence

On the 2×2×2 mesh VASP's real part begins with the static tensor:

```
  frequency dependent      REAL DIELECTRIC FUNCTION (independent particle, no local field effects) density-density
     E(ev)        X           Y           Z          XY          YZ          ZX
    0.000000    2.162204    2.162612    2.095019    0.000405    0.000000    0.000000
```

On the 3×3×3 mesh VASP's real part begins with the static tensor:

```
  frequency dependent      REAL DIELECTRIC FUNCTION (independent particle, no local field effects) density-density
     E(ev)        X           Y           Z          XY          YZ          ZX
    0.000000    2.176639    2.175682    2.110645   -0.001763    0.000000    0.000000
```

| Mesh | Distinct points | Bands | Complete to (eV) | Least direct gap (eV) | ε₁(0) along x | Along y | Along z | Mean |
| --- | --- | --- | --- | --- | --- | --- | --- | --- |
| 2×2×2 | 8 | 320 | 27.55 | 2.175 | 2.162 | 2.163 | 2.095 | 2.140 |
| 3×3×3 | 10 | 320 | 27.77 | 2.175 | 2.177 | 2.176 | 2.111 | 2.154 |

A run is complete up to its top band's lowest level, measured from the valence top. VASP rounds the number of bands up to suit its processors, so two meshes can have unlike numbers. The finer mesh is the one used from here on. As a check, the static limit was also summed directly from the dipoles at the mesh's points, as ε = 1 + (8π e²/V) Σ w r²/ΔE, where r² is the squared dipole as a mean over x, y and z, with e² = 14.400 eV Å, V = 526.70 Å³ and w each point's weight with its spins. That gives 2.140, against 2.154 from VASP. Up to 25 eV, where both runs are complete, this sum is 2.038 on the coarser mesh and 2.038 on the finer. The table shows how this sum and the oscillator strengths build up with the transitions' energy.

| Up to (eV) | ε₁(0) so far | Electrons' worth of strength |
| --- | --- | --- |
| 3 | 1.002 | 0.01 |
| 4 | 1.037 | 0.19 |
| 5 | 1.152 | 1.06 |
| 6 | 1.179 | 1.40 |
| 7 | 1.220 | 2.07 |
| 8 | 1.295 | 3.70 |
| 9 | 1.348 | 5.12 |
| 10 | 1.404 | 7.06 |
| 12 | 1.573 | 14.62 |
| 14 | 1.671 | 21.00 |
| 16 | 1.770 | 29.48 |
| 18 | 1.840 | 37.15 |
| 20 | 1.912 | 47.14 |
| 22 | 1.974 | 57.52 |
| 24 | 2.018 | 66.47 |
| 26 | 2.054 | 75.02 |
| 28 | 2.077 | 81.45 |
| 30 | 2.096 | 87.27 |
| all | 2.140 | 115.14 |

A complete set of bands would give about the cell's 308 electrons, so 193 are missing, all in transitions above 27.77 eV. One electron's strength at the energy ΔE adds (4π e² ħ²/mV)/ΔE² = 2.62 eV²/ΔE² to the static permittivity. So the permittivity here is too low, by at most 193 × 2.62/27.77² = 0.65, and by less as far as those transitions lie higher.

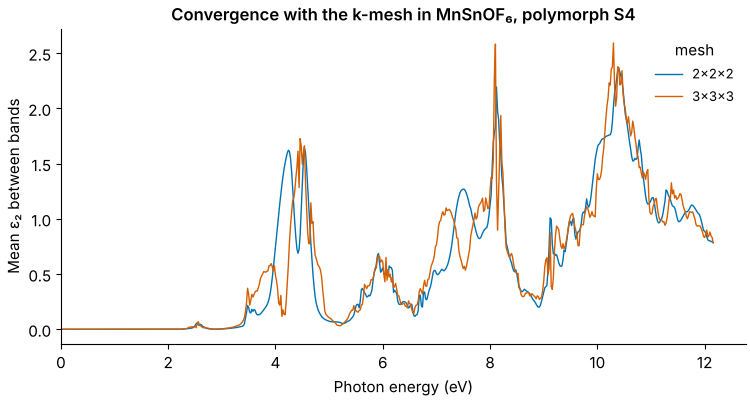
The mean ε₂ of transitions between bands on each k-mesh, as calculated, with no shift and no further smoothing.

#### The gap

The band edges were sought on the finer mesh and in a further run at the held density, at Γ and at the points where the band edges lay without a U. These are VASP's levels in eV round the gap, where the edges and the least direct gap lie.

```
 spin component 1
 k-point     1 :       0.0000    0.0000    0.0000
  band No.  band energies     occupation
    155       0.2882      1.00000
    156       0.5244      1.00000
    157       3.3252      0.00000
    158       4.5048      0.00000
 spin component 2
 k-point     2 :       0.3333    0.0000    0.3333
  band No.  band energies     occupation
    151       0.2345      1.00000
    152       0.3482      1.00000
    153       2.6734      0.00000
    154       2.7209      0.00000
 spin component 2
 k-point     1 :       0.0000    0.0000    0.0000
  band No.  band energies     occupation
    151       0.2714      1.00000
    152       0.5066      1.00000
    153       2.6820      0.00000
    154       2.7285      0.00000
```

So r²SCAN+rVV10+U has the valence top at Γ, spin 1 and the conduction bottom at (0.333, 0, 0.333), spin 2, and its gap is 2.6734 − 0.5244 = 2.149 eV. The least direct gap is 2.175 eV, at Γ, spin 2.

A semilocal functional tends to make gaps too narrow, so the levels were calculated again in the hybrid HSE06, with no U. A gap needs fewer k-points than a spectrum does. It was run at 500 eV on a 2×2×2 mesh, with the points where the band edges lay without a U added at no weight where the mesh lacks them. r²SCAN+U was run first with the same settings and no rVV10, to give the starting orbitals and a gap to compare with.

```
 spin component 1
 k-point     1 :       0.0000    0.0000    0.0000
  band No.  band energies     occupation
    155       0.2850      1.00000
    156       0.5203      1.00000
    157       3.3700      0.00000
    158       4.5181      0.00000
 k-point     2 :       0.5000    0.0000    0.0000
  band No.  band energies     occupation
    155       0.2060      1.00000
    156       0.2066      1.00000
    157       4.0693      0.00000
    158       4.1576      0.00000
 k-point     3 :       0.0000    0.5000    0.0000
  band No.  band energies     occupation
    155       0.1989      1.00000
    156       0.2198      1.00000
    157       4.1123      0.00000
    158       4.1141      0.00000
 k-point     4 :       0.5000    0.5000    0.0000
  band No.  band energies     occupation
    155       0.2053      1.00000
    156       0.2090      1.00000
    157       4.4741      0.00000
    158       4.4801      0.00000
 k-point     5 :       0.0000    0.0000    0.5000
  band No.  band energies     occupation
    155       0.2976      1.00000
    156       0.5201      1.00000
    157       4.0651      0.00000
    158       4.1675      0.00000
 k-point     6 :       0.5000    0.0000    0.5000
  band No.  band energies     occupation
    155       0.2089      1.00000
    156       0.2107      1.00000
    157       4.4800      0.00000
    158       4.5225      0.00000
 k-point     7 :       0.0000    0.5000    0.5000
  band No.  band energies     occupation
    155       0.2039      1.00000
    156       0.2270      1.00000
    157       4.5074      0.00000
    158       4.5211      0.00000
 k-point     8 :       0.5000    0.5000    0.5000
  band No.  band energies     occupation
    155       0.2050      1.00000
    156       0.2097      1.00000
    157       4.6780      0.00000
    158       4.6973      0.00000
 k-point     9 :       0.3333    0.0000    0.3333
  band No.  band energies     occupation
    155       0.2488      1.00000
    156       0.3630      1.00000
    157       4.0540      0.00000
    158       4.5237      0.00000
 spin component 2
 k-point     1 :       0.0000    0.0000    0.0000
  band No.  band energies     occupation
    151       0.2681      1.00000
    152       0.5024      1.00000
    153       2.6878      0.00000
    154       2.7334      0.00000
 k-point     2 :       0.5000    0.0000    0.0000
  band No.  band energies     occupation
    151       0.1883      1.00000
    152       0.1891      1.00000
    153       2.6765      0.00000
    154       2.7259      0.00000
 k-point     3 :       0.0000    0.5000    0.0000
  band No.  band energies     occupation
    151       0.1826      1.00000
    152       0.2003      1.00000
    153       2.7341      0.00000
    154       2.7409      0.00000
 k-point     4 :       0.5000    0.5000    0.0000
  band No.  band energies     occupation
    151       0.1857      1.00000
    152       0.1900      1.00000
    153       2.7260      0.00000
    154       2.7315      0.00000
 k-point     5 :       0.0000    0.0000    0.5000
  band No.  band energies     occupation
    151       0.2789      1.00000
    152       0.5022      1.00000
    153       2.6885      0.00000
    154       2.7328      0.00000
 k-point     6 :       0.5000    0.0000    0.5000
  band No.  band energies     occupation
    151       0.1900      1.00000
    152       0.1911      1.00000
    153       2.6763      0.00000
    154       2.7231      0.00000
 k-point     7 :       0.0000    0.5000    0.5000
  band No.  band energies     occupation
    151       0.1850      1.00000
    152       0.2077      1.00000
    153       2.7330      0.00000
    154       2.7408      0.00000
 k-point     8 :       0.5000    0.5000    0.5000
  band No.  band energies     occupation
    151       0.1853      1.00000
    152       0.1903      1.00000
    153       2.7231      0.00000
    154       2.7312      0.00000
 k-point     9 :       0.3333    0.0000    0.3333
  band No.  band energies     occupation
    151       0.2306      1.00000
    152       0.3441      1.00000
    153       2.6793      0.00000
    154       2.7261      0.00000
```

Its gap is 2.6763 − 0.5203 = 2.156 eV, and its least direct gap among these few points 2.185 eV. The hybrid then took these settings and cycles.

```
ENCUT = 500
NBANDS = 168
ISPIN = 2
GGA = PE
LHFCALC = True
HFSCREEN = 0.20787
PRECFOCK = Fast
```

```
       N       E                     dE             d eps       ncg     rms          rms(c)
DAV:   1    -0.267340319395E+03   -0.26734E+03   -0.32050E+00 10328   0.151E+01    0.794E-01
DAV:   2    -0.267394764642E+03   -0.54445E-01   -0.38634E-01 12072   0.572E+00    0.729E-01
DAV:   3    -0.267400467084E+03   -0.57024E-02   -0.50483E-02 12008   0.282E+00    0.517E-01
DAV:   4    -0.267401509753E+03   -0.10427E-02   -0.11837E-02  9168   0.124E+00    0.388E-01
DAV:   5    -0.267401632389E+03   -0.12264E-03   -0.27994E-03  6016   0.761E-01    0.290E-01
DAV:   6    -0.267401601384E+03    0.31006E-04   -0.75091E-04  4000   0.473E-01    0.220E-01
DAV:   7    -0.267401591332E+03    0.10052E-04   -0.51985E-04  3880   0.395E-01
   1 F= -.26740159E+03 E0= -.26740159E+03  d E =-.124878E-45  mag=     4.0000
```

These are its levels at every point that was run.

```
 spin component 1
 k-point     1 :       0.0000    0.0000    0.0000
  band No.  band energies     occupation
    155      -0.5866      1.00000
    156      -0.3514      1.00000
    157       3.6776      0.00000
    158       4.8778      0.00000
 k-point     2 :       0.5000    0.0000    0.0000
  band No.  band energies     occupation
    155      -0.6761      1.00000
    156      -0.6737      1.00000
    157       4.4012      0.00000
    158       4.4953      0.00000
 k-point     3 :       0.0000    0.5000    0.0000
  band No.  band energies     occupation
    155      -0.6808      1.00000
    156      -0.6712      1.00000
    157       4.4475      0.00000
    158       4.4487      0.00000
 k-point     4 :       0.5000    0.5000    0.0000
  band No.  band energies     occupation
    155      -0.6899      1.00000
    156      -0.6896      1.00000
    157       4.8308      0.00000
    158       4.8373      0.00000
 k-point     5 :       0.0000    0.0000    0.5000
  band No.  band energies     occupation
    155      -0.5986      1.00000
    156      -0.3517      1.00000
    157       4.3975      0.00000
    158       4.5056      0.00000
 k-point     6 :       0.5000    0.0000    0.5000
  band No.  band energies     occupation
    155      -0.6835      1.00000
    156      -0.6832      1.00000
    157       4.8421      0.00000
    158       4.8850      0.00000
 k-point     7 :       0.0000    0.5000    0.5000
  band No.  band energies     occupation
    155      -0.7016      1.00000
    156      -0.6697      1.00000
    157       4.8705      0.00000
    158       4.8853      0.00000
 k-point     8 :       0.5000    0.5000    0.5000
  band No.  band energies     occupation
    155      -0.7076      1.00000
    156      -0.7023      1.00000
    157       5.0596      0.00000
    158       5.0793      0.00000
 k-point     9 :       0.3333    0.0000    0.3333
  band No.  band energies     occupation
    155      -0.6462      1.00000
    156      -0.5239      1.00000
    157       4.3908      0.00000
    158       4.8897      0.00000
 spin component 2
 k-point     1 :       0.0000    0.0000    0.0000
  band No.  band energies     occupation
    151      -0.5986      1.00000
    152      -0.3636      1.00000
    153       3.4398      0.00000
    154       3.5126      0.00000
 k-point     2 :       0.5000    0.0000    0.0000
  band No.  band energies     occupation
    151      -0.6884      1.00000
    152      -0.6852      1.00000
    153       3.4261      0.00000
    154       3.5039      0.00000
 k-point     3 :       0.0000    0.5000    0.0000
  band No.  band energies     occupation
    151      -0.6923      1.00000
    152      -0.6847      1.00000
    153       3.5128      0.00000
    154       3.5134      0.00000
 k-point     4 :       0.5000    0.5000    0.0000
  band No.  band energies     occupation
    151      -0.7016      1.00000
    152      -0.7015      1.00000
    153       3.5003      0.00000
    154       3.5033      0.00000
 k-point     5 :       0.0000    0.0000    0.5000
  band No.  band energies     occupation
    151      -0.6119      1.00000
    152      -0.3639      1.00000
    153       3.4396      0.00000
    154       3.5115      0.00000
 k-point     6 :       0.5000    0.0000    0.5000
  band No.  band energies     occupation
    151      -0.6976      1.00000
    152      -0.6965      1.00000
    153       3.4248      0.00000
    154       3.4992      0.00000
 k-point     7 :       0.0000    0.5000    0.5000
  band No.  band energies     occupation
    151      -0.7153      1.00000
    152      -0.6834      1.00000
    153       3.5115      0.00000
    154       3.5129      0.00000
 k-point     8 :       0.5000    0.5000    0.5000
  band No.  band energies     occupation
    151      -0.7206      1.00000
    152      -0.7160      1.00000
    153       3.4991      0.00000
    154       3.4999      0.00000
 k-point     9 :       0.3333    0.0000    0.3333
  band No.  band energies     occupation
    151      -0.6591      1.00000
    152      -0.5370      1.00000
    153       3.4287      0.00000
    154       3.5031      0.00000
```

The valence top lies at Γ in spin 1 and the conduction bottom at (0.5, 0, 0.5) in spin 2, so the gap is 3.4248 − (-0.3514) = 3.776 eV. Among these points the least direct gap is 3.803 eV, at Γ. At the same settings the hybrid thus changes the gap by +1.620 eV. Those settings, with no rVV10, a lower cutoff and fewer points, take the gap from r²SCAN+rVV10+U's 2.149 to 2.156 eV, which no error bar here covers. Against the gap of the spectrum's own bands, HSE06's lies 3.7762 − 2.1490 = 1.6272 eV higher. Moving all their empty levels up by that puts their least direct gap at 2.175 + 1.627 = 3.80 eV.

These are the gaps within each spin, from the levels of those two runs.

| Spin | r²SCAN+U (eV) | HSE06 (eV) | Change |
| --- | --- | --- | --- |
| 1 | 2.850 | 4.029 | +1.179 |
| 2 | 2.174 | 3.788 | +1.614 |

So one shift doesn't suit every transition. The table of error bars also has the values with all of them moved by 1.179 eV, which shows what that could do to the permittivity and index, and doesn't apply to the edge.

For an error bar both were run again on a 1×1×1 mesh. First r²SCAN+U, then HSE06:

```
 spin component 1
 k-point     1 :       0.0000    0.0000    0.0000
  band No.  band energies     occupation
    155       0.2506      1.00000
    156       0.4795      1.00000
    157       3.3752      0.00000
    158       4.5132      0.00000
 spin component 2
 k-point     2 :       0.3333    0.0000    0.3333
  band No.  band energies     occupation
    151       0.1996      1.00000
    152       0.3062      1.00000
    153       2.6766      0.00000
    154       2.7228      0.00000
```

```
 spin component 1
 k-point     1 :       0.0000    0.0000    0.0000
  band No.  band energies     occupation
    155      -0.6013      1.00000
    156      -0.3772      1.00000
    157       3.6889      0.00000
    158       4.8827      0.00000
 spin component 2
 k-point     2 :       0.3333    0.0000    0.3333
  band No.  band energies     occupation
    151      -0.6582      1.00000
    152      -0.5549      1.00000
    153       3.4247      0.00000
    154       3.4942      0.00000
```

Here the gaps are 2.6766 − 0.4795 = 2.197 eV and 3.4247 − (-0.3772) = 3.802 eV, so the hybrid's change is +1.605 eV. HSE06's gaps on the two meshes differ by |3.7762 − 3.8019| = 0.0257 eV.

Spin–orbit coupling was left out, since without a U no p, d or f shell of arsenic or a heavier element makes up 5% of either band edge.

#### Which transitions are allowed

A transition's oscillator strength along an axis is f = ΔE |r|² / (ħ²/2m), with r the dipole between its two states, read from VASP's file WAVEDER. It is added up over degenerate levels, for one spin. ħ²/2m is 3.810 eV Å². Here and below, physical constants are CODATA's. V1 is the highest filled band and C1 the lowest empty one. Here a transition counts as allowed if f reaches 0.05 along some axis, as forbidden if it stays under 0.001, and as weak in between. These are the lowest at the points of the further run, among those from at most the 11 highest filled bands to at most the 7 lowest empty ones, with r²SCAN+rVV10+U's own energies.

At Γ:

| ΔE (eV) | Spin | From | To | r² along x, y, z (Å²) | f along x | f along y | f along z | Kind |
| --- | --- | --- | --- | --- | --- | --- | --- | --- |
| 2.175 | 2 | V1 (Mn d 75% and F p 22%) | C1 (O p 92%) | 0.0000, 0.0000, 0.0000 | 0.0000 | 0.0000 | 0.0000 | forbidden |
| 2.222 | 2 | V1 (Mn d 75% and F p 22%) | C2 (O p 94%) | 0.0000, 0.0066, 0.0000 | 0.0000 | 0.0038 | 0.0000 | weak |
| 2.302 | 2 | V1 (Mn d 75% and F p 22%) | C3 (O p 93%) | 0.0071, 0.0000, 0.0000 | 0.0043 | 0.0000 | 0.0000 | weak |
| 2.377 | 2 | V1 (Mn d 75% and F p 22%) | C4 (O p 95%) | 0.0000, 0.0000, 0.0004 | 0.0000 | 0.0000 | 0.0002 | forbidden |
| 2.411 | 2 | V2 (Mn d 76% and F p 18%) | C1 (O p 92%) | 0.0000, 0.0000, 0.0000 | 0.0000 | 0.0000 | 0.0000 | forbidden |
| 2.457 | 2 | V2 (Mn d 76% and F p 18%) | C2 (O p 94%) | 0.0000, 0.0000, 0.0003 | 0.0000 | 0.0000 | 0.0002 | forbidden |
| 2.538 | 2 | V2 (Mn d 76% and F p 18%) | C3 (O p 93%) | 0.0000, 0.0000, 0.0010 | 0.0000 | 0.0000 | 0.0007 | forbidden |
| 2.612 | 2 | V2 (Mn d 76% and F p 18%) | C4 (O p 95%) | 0.0000, 0.0000, 0.0000 | 0.0000 | 0.0000 | 0.0000 | forbidden |
| 2.615 | 2 | V3 (Mn d 78% and F p 15%) | C1 (O p 92%) | 0.0000, 0.0000, 0.0117 | 0.0000 | 0.0000 | 0.0080 | weak |
| 2.662 | 2 | V3 (Mn d 78% and F p 15%) | C2 (O p 94%) | 0.0000, 0.0004, 0.0000 | 0.0000 | 0.0003 | 0.0000 | forbidden |
| 2.742 | 2 | V3 (Mn d 78% and F p 15%) | C3 (O p 93%) | 0.0008, 0.0000, 0.0000 | 0.0006 | 0.0000 | 0.0000 | forbidden |
| 2.775 | 2 | V4 (Mn d 80% and F p 13%) | C1 (O p 92%) | 0.0001, 0.0005, 0.0000 | 0.0001 | 0.0003 | 0.0000 | forbidden |

At (0.333, 0, 0.333):

| ΔE (eV) | Spin | From | To | r² along x, y, z (Å²) | f along x | f along y | f along z | Kind |
| --- | --- | --- | --- | --- | --- | --- | --- | --- |
| 2.325 | 2 | V1 (Mn d 77% and F p 19%) | C1 (O p 92%) | 0.0003, 0.0000, 0.0000 | 0.0002 | 0.0000 | 0.0000 | forbidden |
| 2.373 | 2 | V1 (Mn d 77% and F p 19%) | C2 (O p 94%) | 0.0002, 0.0043, 0.0000 | 0.0001 | 0.0027 | 0.0000 | weak |
| 2.439 | 2 | V2 (Mn d 79% and F p 16%) | C1 (O p 92%) | 0.0003, 0.0000, 0.0023 | 0.0002 | 0.0000 | 0.0015 | weak |
| 2.461 | 2 | V1 (Mn d 77% and F p 19%) | C3 (O p 93%) | 0.0030, 0.0000, 0.0005 | 0.0019 | 0.0000 | 0.0003 | weak |
| 2.486 | 2 | V2 (Mn d 79% and F p 16%) | C2 (O p 94%) | 0.0003, 0.0002, 0.0000 | 0.0002 | 0.0001 | 0.0000 | forbidden |
| 2.533 | 2 | V1 (Mn d 77% and F p 19%) | C4 (O p 95%) | 0.0000, 0.0000, 0.0003 | 0.0000 | 0.0000 | 0.0002 | forbidden |
| 2.548 | 2 | V3 (Mn d 80% and F p 14%) | C1 (O p 92%) | 0.0003, 0.0000, 0.0055 | 0.0002 | 0.0000 | 0.0037 | weak |
| 2.574 | 2 | V2 (Mn d 79% and F p 16%) | C3 (O p 93%) | 0.0000, 0.0000, 0.0005 | 0.0000 | 0.0000 | 0.0003 | forbidden |
| 2.596 | 2 | V3 (Mn d 80% and F p 14%) | C2 (O p 94%) | 0.0003, 0.0003, 0.0001 | 0.0002 | 0.0002 | 0.0001 | forbidden |
| 2.627 | 2 | V4 (Mn d 80% and F p 14%) | C1 (O p 92%) | 0.0000, 0.0001, 0.0000 | 0.0000 | 0.0001 | 0.0000 | forbidden |
| 2.647 | 2 | V2 (Mn d 79% and F p 16%) | C4 (O p 95%) | 0.0001, 0.0001, 0.0001 | 0.0000 | 0.0001 | 0.0001 | forbidden |
| 2.675 | 2 | V4 (Mn d 80% and F p 14%) | C2 (O p 94%) | 0.0001, 0.0013, 0.0001 | 0.0001 | 0.0009 | 0.0001 | forbidden |

The lowest transition, at Γ, goes from Mn d 75% and F p 22% to O p 92%. It is forbidden. None of the transitions listed is allowed.

#### The spectrum

These are rows of VASP's imaginary part, every 0.1 eV and then every 0.5, on the 3×3×3 mesh, from just under the gap, before any shift.

```
  frequency dependent IMAGINARY DIELECTRIC FUNCTION (independent particle, no local field effects) density-density
     E(ev)      X         Y         Z        XY        YZ        ZX
    1.900000    0.000000    0.000000    0.000000    0.000000    0.000000    0.000000
    2.000000    0.000000    0.000000    0.000000    0.000000    0.000000    0.000000
    2.100000    0.000000    0.000000    0.000000    0.000000    0.000000    0.000000
    2.200000    0.000079    0.000107    0.000014   -0.000032    0.000000    0.000000
    2.300000    0.000581    0.008199    0.000413   -0.000041    0.000000    0.000000
    2.400000    0.017190    0.038662    0.003081    0.006728    0.000000    0.000000
    2.500000    0.036050    0.019051    0.064863   -0.010967    0.000000    0.000000
    2.600000    0.007003    0.016111    0.040183   -0.001450    0.000000    0.000000
    2.700000    0.010108    0.012214    0.013653   -0.003658    0.000000    0.000000
    2.800000    0.002844    0.001738    0.002936    0.000218    0.000000    0.000000
    2.900000    0.001808    0.001792    0.000142   -0.000246    0.000000    0.000000
    3.000000    0.005709    0.006295    0.000036   -0.002939    0.000000    0.000000
    3.100000    0.013716    0.015062    0.000091   -0.007050    0.000000    0.000000
    3.200000    0.025881    0.028391    0.000210   -0.013284    0.000000    0.000000
    3.300000    0.047882    0.052364    0.001521   -0.023723    0.000000    0.000000
    3.400000    0.107979    0.115690    0.011698   -0.016689    0.000000    0.000000
    3.500000    0.320462    0.367764    0.190051    0.135435    0.000000    0.000000
    3.600000    0.384608    0.352387    0.126959   -0.003724    0.000000    0.000000
    3.700000    0.497571    0.527344    0.225165    0.086850    0.000000    0.000000
    3.800000    0.581627    0.609994    0.366754    0.023312    0.000000    0.000000
    3.900000    0.551672    0.567923    0.609397    0.000421    0.000000    0.000000
    4.000000    0.318998    0.310783    0.516131   -0.031001    0.000000    0.000000
    4.100000    0.339825    0.284506    0.723299    0.062009    0.000000    0.000000
    4.200000    0.127367    0.127877    0.496603   -0.016455    0.000000    0.000000
    4.300000    0.375829    0.402810    2.349535    0.020355    0.000000    0.000000
    4.400000    0.813428    0.860561    2.618013   -0.064250    0.000000    0.000000
    4.500000    1.260558    1.284590    1.794617    0.061689    0.000000    0.000000
    4.600000    0.940225    1.083301    0.525556    0.060214    0.000000    0.000000
    4.700000    1.091963    1.125188    0.371048    0.034006    0.000000    0.000000
    4.800000    0.842212    0.799002    0.073898   -0.168680    0.000000    0.000000
    4.900000    0.385663    0.380122    0.037735   -0.004054    0.000000    0.000000
    5.000000    0.150835    0.139891    0.023916    0.045367    0.000000    0.000000
    5.100000    0.090471    0.083116    0.013849    0.021753    0.000000    0.000000
    5.200000    0.037266    0.039741    0.013503    0.005278    0.000000    0.000000
    5.300000    0.074179    0.075791    0.059015   -0.002447    0.000000    0.000000
    5.400000    0.169056    0.153463    0.138061   -0.000616    0.000000    0.000000
    5.500000    0.137444    0.194390    0.129894    0.007751    0.000000    0.000000
    5.600000    0.391385    0.234577    0.063083   -0.026461    0.000000    0.000000
    5.700000    0.635288    0.296795    0.096146    0.002125    0.000000    0.000000
    5.800000    0.750512    0.473254    0.094644    0.026192    0.000000    0.000000
    5.900000    1.007949    0.795186    0.170301    0.073107    0.000000    0.000000
    6.000000    0.946606    0.687495    0.186566   -0.021264    0.000000    0.000000
    6.100000    0.717912    0.922064    0.100754   -0.014718    0.000000    0.000000
    6.200000    0.459841    0.565393    0.155680    0.055743    0.000000    0.000000
    6.300000    0.409082    0.315132    0.130767   -0.051450    0.000000    0.000000
    6.400000    0.270876    0.355065    0.096687   -0.005546    0.000000    0.000000
    6.500000    0.274103    0.334290    0.086581   -0.026347    0.000000    0.000000
    6.600000    0.287636    0.233579    0.104929   -0.019766    0.000000    0.000000
    6.700000    0.342455    0.391262    0.308673   -0.103795    0.000000    0.000000
    6.800000    0.415160    0.378506    0.325979    0.018906    0.000000    0.000000
    6.900000    0.612515    0.578802    0.503532   -0.027992    0.000000    0.000000
    7.000000    0.807594    0.787373    0.697067   -0.015741    0.000000    0.000000
    7.100000    1.058706    1.015828    1.085898    0.019662    0.000000    0.000000
    7.200000    1.031967    1.039551    1.150755    0.008945    0.000000    0.000000
    7.300000    0.947922    1.052438    1.023919    0.000399    0.000000    0.000000
    7.400000    0.786032    0.977856    0.943476    0.007507    0.000000    0.000000
    7.500000    0.580629    0.542026    0.507832    0.013315    0.000000    0.000000
    7.600000    0.725614    0.794599    0.528111   -0.035426    0.000000    0.000000
    7.700000    1.042671    0.873964    0.943378   -0.015883    0.000000    0.000000
    7.800000    0.990706    1.074403    1.011227    0.015697    0.000000    0.000000
    7.900000    1.136812    1.157114    0.840831    0.046363    0.000000    0.000000
    8.000000    1.838384    1.041066    0.876125   -0.069107    0.000000    0.000000
    8.100000    4.478376    2.937034    0.880327   -0.252395    0.000000    0.000000
    8.200000    1.857674    2.634324    0.643251   -0.336176    0.000000    0.000000
    8.300000    0.790536    0.894705    0.516923   -0.015603    0.000000    0.000000
    8.400000    0.947504    0.735664    0.431591    0.054601    0.000000    0.000000
    8.500000    0.469042    0.657880    0.346092   -0.006636    0.000000    0.000000
    8.600000    0.391166    0.272652    0.230170    0.005480    0.000000    0.000000
    8.700000    0.419109    0.340756    0.229019    0.004121    0.000000    0.000000
    8.800000    0.290916    0.371338    0.251333   -0.005964    0.000000    0.000000
    8.900000    0.297836    0.328672    0.260363   -0.004477    0.000000    0.000000
    9.000000    0.465390    0.284025    0.544633    0.001814    0.000000    0.000000
    9.100000    0.824627    0.673824    0.304573   -0.024202    0.000000    0.000000
    9.200000    0.790831    0.842205    0.630647    0.128764    0.000000    0.000000
    9.300000    0.845084    0.801110    0.817472   -0.032442    0.000000    0.000000
    9.400000    0.813275    0.700663    0.717575    0.003912    0.000000    0.000000
    9.500000    0.944634    1.118879    1.041940   -0.009773    0.000000    0.000000
    9.600000    0.876015    1.042951    0.782375    0.019639    0.000000    0.000000
    9.700000    0.999001    0.867658    1.022138    0.016271    0.000000    0.000000
    9.800000    1.052032    1.050605    1.217730    0.030139    0.000000    0.000000
    9.900000    1.155549    1.061602    1.034887    0.031156    0.000000    0.000000
   10.000000    1.314233    1.430160    1.034424   -0.001257    0.000000    0.000000
   10.100000    1.756125    1.695876    1.360215   -0.018105    0.000000    0.000000
   10.200000    2.326807    2.228298    1.763332    0.024437    0.000000    0.000000
   10.300000    3.585715    3.166420    2.294524   -0.590011    0.000000    0.000000
   10.400000    2.338578    2.143435    3.073720    0.185001    0.000000    0.000000
   10.500000    1.761944    1.774772    2.767753   -0.004958    0.000000    0.000000
   10.600000    1.801758    1.705786    1.999016    0.033002    0.000000    0.000000
   10.700000    1.815373    1.927187    1.453448   -0.085144    0.000000    0.000000
   10.800000    1.507275    1.564165    1.337288    0.027918    0.000000    0.000000
   10.900000    1.321316    1.336375    1.360832    0.006125    0.000000    0.000000
   11.000000    1.093617    1.004042    1.092315    0.028293    0.000000    0.000000
   11.100000    1.420348    1.303645    0.871203    0.018325    0.000000    0.000000
   11.200000    1.068865    1.123565    0.836893   -0.011584    0.000000    0.000000
   11.300000    1.071769    1.050080    0.868870    0.014978    0.000000    0.000000
   11.400000    1.143714    1.110989    1.437076   -0.024514    0.000000    0.000000
   11.500000    1.121552    1.098532    1.332602   -0.016513    0.000000    0.000000
   11.600000    1.053916    1.058623    1.214029    0.001075    0.000000    0.000000
   11.700000    0.937893    0.962522    1.181199    0.017572    0.000000    0.000000
   11.800000    0.937335    1.061672    1.077273   -0.021114    0.000000    0.000000
   11.900000    0.923704    1.025190    0.876305    0.022726    0.000000    0.000000
   12.000000    0.880644    0.806290    0.808247   -0.014729    0.000000    0.000000
   12.100000    0.929514    0.860514    0.957407    0.015657    0.000000    0.000000
   12.500000    0.797183    0.762171    0.912815   -0.024875    0.000000    0.000000
   13.000000    1.096854    1.133351    1.083874   -0.002534    0.000000    0.000000
   13.500000    1.059176    0.925396    0.964421   -0.028918    0.000000    0.000000
   14.000000    1.278302    1.352425    1.069856   -0.004401    0.000000    0.000000
   14.500000    1.173031    1.149438    1.198597    0.000033    0.000000    0.000000
   15.000000    0.991259    1.100501    1.117890    0.014242    0.000000    0.000000
   15.500000    1.528367    0.998892    1.074301   -0.004168    0.000000    0.000000
   16.000000    1.063445    1.110828    0.916890   -0.002789    0.000000    0.000000
   16.500000    0.921136    0.970442    0.798292    0.013257    0.000000    0.000000
   17.000000    0.856396    0.946566    0.850224    0.021925    0.000000    0.000000
   17.500000    0.827581    0.978324    0.781207   -0.016963    0.000000    0.000000
   18.000000    0.896701    1.037207    0.879229   -0.010713    0.000000    0.000000
   18.500000    1.349089    1.116794    0.860419   -0.001436    0.000000    0.000000
   19.000000    1.502231    1.192287    1.027391    0.014943    0.000000    0.000000
   19.500000    0.957773    0.964737    0.917213   -0.019357    0.000000    0.000000
   20.000000    0.924216    0.973230    0.982050   -0.019745    0.000000    0.000000
   20.500000    1.019461    1.039868    1.104019    0.006479    0.000000    0.000000
   21.000000    1.138509    1.121388    1.122636   -0.010740    0.000000    0.000000
   21.500000    1.114232    0.943475    0.971837    0.009125    0.000000    0.000000
   22.000000    0.793291    0.784677    0.793785    0.025532    0.000000    0.000000
   22.500000    0.799055    0.848916    0.811402    0.006221    0.000000    0.000000
   23.000000    0.753400    0.788140    0.834672   -0.020984    0.000000    0.000000
```

Every transition under 30 eV was moved up by the 1.627 eV that brings the gap to HSE06's, with its dipole kept, and ε₁ was found again. That takes the mean static permittivity from 2.15 to 2.00, with principal values from 1.96 to 2.02.

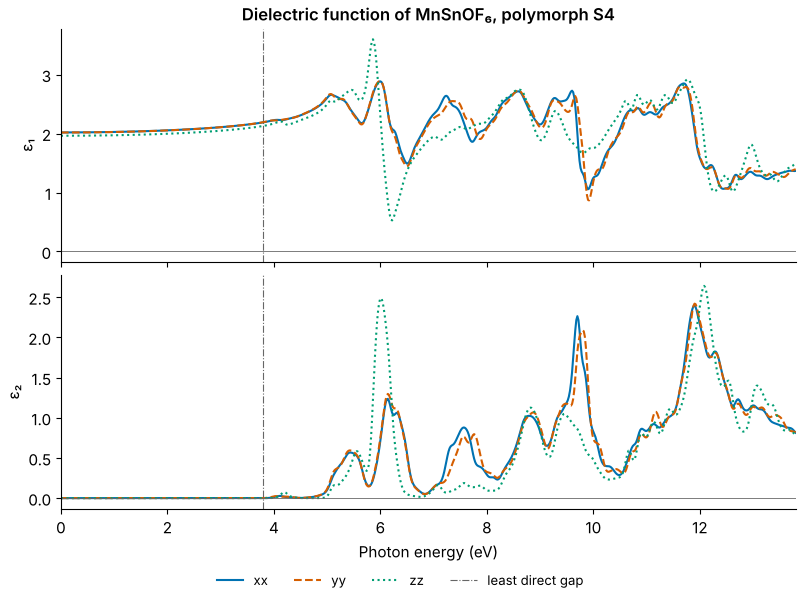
The real (top) and imaginary (bottom) diagonal parts of the dielectric tensor from independent transitions in r²SCAN+rVV10+U, moved up by 1.63 eV to HSE06's gap, smoothed by 0.05 eV.

The table gives the tensor that results, in the axes above, each value as a mean over 0.02 eV. The complex index is n + ik = √ε, the absorption coefficient is α = 4πk/λ, and the reflectance face on is |(√ε − 1)/(√ε + 1)|². In the table n, k and α are those of the mean of the tensor's diagonal, and R is the mean over its three principal polarisations.

| Energy (eV) | ε₁ xx | ε₁ yy | ε₁ zz | ε₁ xy | ε₂ xx | ε₂ yy | ε₂ zz | ε₂ xy | n | k | α (1/µm) | R (%) |
| --- | --- | --- | --- | --- | --- | --- | --- | --- | --- | --- | --- | --- |
| 0.0 | 2.02 | 2.02 | 1.96 | 0.00 | 0.00 | 0.00 | 0.00 | 0.00 | 1.414 | 0.000 | 0.00 | 2.9 |
| 0.5 | 2.02 | 2.02 | 1.96 | 0.00 | 0.00 | 0.00 | 0.00 | 0.00 | 1.415 | 0.000 | 0.00 | 2.9 |
| 1.0 | 2.03 | 2.03 | 1.97 | 0.00 | 0.00 | 0.00 | 0.00 | 0.00 | 1.417 | 0.000 | 0.00 | 3.0 |
| 1.5 | 2.04 | 2.04 | 1.98 | 0.00 | 0.00 | 0.00 | 0.00 | 0.00 | 1.421 | 0.000 | 0.00 | 3.0 |
| 2.0 | 2.05 | 2.05 | 2.00 | 0.00 | 0.00 | 0.00 | 0.00 | 0.00 | 1.426 | 0.000 | 0.00 | 3.1 |
| 2.5 | 2.08 | 2.08 | 2.02 | 0.00 | 0.00 | 0.00 | 0.00 | 0.00 | 1.434 | 0.000 | 0.00 | 3.2 |
| 2.9 | 2.10 | 2.10 | 2.04 | 0.00 | 0.00 | 0.00 | 0.00 | 0.00 | 1.442 | 0.000 | 0.00 | 3.3 |
| 3.0 | 2.11 | 2.11 | 2.05 | 0.00 | 0.00 | 0.00 | 0.00 | 0.00 | 1.445 | 0.000 | 0.00 | 3.3 |
| 3.1 | 2.11 | 2.11 | 2.05 | 0.00 | 0.00 | 0.00 | 0.00 | 0.00 | 1.447 | 0.000 | 0.00 | 3.3 |
| 3.2 | 2.12 | 2.12 | 2.06 | 0.00 | 0.00 | 0.00 | 0.00 | 0.00 | 1.450 | 0.000 | 0.00 | 3.4 |
| 3.3 | 2.13 | 2.13 | 2.07 | 0.00 | 0.00 | 0.00 | 0.00 | 0.00 | 1.453 | 0.000 | 0.00 | 3.4 |
| 3.4 | 2.14 | 2.14 | 2.08 | 0.00 | 0.00 | 0.00 | 0.00 | 0.00 | 1.456 | 0.000 | 0.00 | 3.5 |
| 3.5 | 2.15 | 2.15 | 2.09 | 0.00 | 0.00 | 0.00 | 0.00 | 0.00 | 1.460 | 0.000 | 0.00 | 3.5 |
| 3.6 | 2.16 | 2.16 | 2.10 | 0.00 | 0.00 | 0.00 | 0.00 | 0.00 | 1.464 | 0.000 | 0.00 | 3.5 |
| 3.7 | 2.17 | 2.18 | 2.11 | 0.00 | 0.00 | 0.00 | 0.00 | 0.00 | 1.468 | 0.000 | 0.00 | 3.6 |
| 3.8 | 2.19 | 2.19 | 2.13 | 0.00 | 0.00 | 0.00 | 0.00 | 0.00 | 1.473 | 0.000 | 0.00 | 3.7 |
| 3.9 | 2.21 | 2.21 | 2.15 | 0.00 | 0.00 | 0.01 | 0.00 | 0.00 | 1.479 | 0.001 | 0.03 | 3.7 |
| 4.0 | 2.23 | 2.23 | 2.17 | 0.00 | 0.01 | 0.03 | 0.00 | 0.00 | 1.487 | 0.004 | 0.18 | 3.8 |
| 4.1 | 2.23 | 2.22 | 2.20 | -0.01 | 0.04 | 0.01 | 0.02 | -0.01 | 1.490 | 0.008 | 0.32 | 3.9 |
| 4.2 | 2.23 | 2.24 | 2.14 | 0.00 | 0.01 | 0.02 | 0.13 | 0.00 | 1.485 | 0.018 | 0.76 | 3.8 |
| 4.3 | 2.26 | 2.25 | 2.16 | -0.01 | 0.01 | 0.02 | 0.02 | 0.00 | 1.491 | 0.005 | 0.24 | 3.9 |
| 4.4 | 2.27 | 2.27 | 2.19 | 0.00 | 0.01 | 0.00 | 0.01 | 0.00 | 1.498 | 0.002 | 0.07 | 4.0 |
| 4.5 | 2.31 | 2.31 | 2.22 | 0.00 | 0.00 | 0.00 | 0.00 | 0.00 | 1.510 | 0.000 | 0.02 | 4.1 |
| 4.6 | 2.34 | 2.35 | 2.26 | -0.01 | 0.00 | 0.00 | 0.00 | 0.00 | 1.522 | 0.001 | 0.04 | 4.3 |
| 4.7 | 2.39 | 2.39 | 2.29 | -0.01 | 0.01 | 0.01 | 0.00 | -0.01 | 1.535 | 0.003 | 0.12 | 4.5 |
| 4.8 | 2.44 | 2.44 | 2.34 | 0.00 | 0.02 | 0.02 | 0.00 | -0.01 | 1.551 | 0.005 | 0.24 | 4.7 |
| 4.9 | 2.50 | 2.51 | 2.40 | 0.00 | 0.04 | 0.04 | 0.00 | -0.02 | 1.572 | 0.009 | 0.46 | 4.9 |
| 5.0 | 2.60 | 2.62 | 2.49 | 0.04 | 0.08 | 0.09 | 0.01 | -0.02 | 1.603 | 0.019 | 0.96 | 5.4 |
| 5.1 | 2.68 | 2.69 | 2.60 | 0.08 | 0.33 | 0.37 | 0.27 | 0.12 | 1.634 | 0.099 | 5.13 | 5.9 |
| 5.2 | 2.64 | 2.56 | 2.54 | -0.03 | 0.39 | 0.35 | 0.16 | -0.06 | 1.610 | 0.094 | 4.93 | 5.6 |
| 5.3 | 2.59 | 2.61 | 2.62 | 0.04 | 0.43 | 0.44 | 0.23 | 0.05 | 1.619 | 0.113 | 6.06 | 5.8 |
| 5.4 | 2.46 | 2.45 | 2.72 | -0.04 | 0.59 | 0.62 | 0.33 | 0.03 | 1.604 | 0.160 | 8.78 | 5.8 |
| 5.5 | 2.34 | 2.32 | 2.78 | -0.06 | 0.56 | 0.58 | 0.54 | 0.01 | 1.584 | 0.176 | 9.84 | 5.6 |
| 5.6 | 2.22 | 2.21 | 2.51 | -0.05 | 0.54 | 0.56 | 0.58 | -0.08 | 1.533 | 0.182 | 10.33 | 4.9 |
| 5.7 | 2.22 | 2.20 | 2.66 | 0.04 | 0.17 | 0.15 | 0.36 | -0.01 | 1.537 | 0.073 | 4.23 | 4.6 |
| 5.8 | 2.47 | 2.49 | 3.33 | -0.01 | 0.10 | 0.10 | 0.20 | -0.01 | 1.662 | 0.040 | 2.35 | 6.2 |
| 5.9 | 2.80 | 2.82 | 3.66 | 0.03 | 0.31 | 0.34 | 1.99 | 0.01 | 1.776 | 0.249 | 14.87 | 8.8 |
| 6.0 | 2.93 | 2.94 | 2.35 | -0.07 | 0.67 | 0.71 | 2.61 | 0.00 | 1.701 | 0.391 | 23.78 | 9.6 |
| 6.1 | 2.67 | 2.68 | 1.08 | 0.16 | 1.42 | 1.43 | 2.20 | -0.04 | 1.561 | 0.539 | 33.30 | 10.2 |
| 6.2 | 1.93 | 1.90 | 0.21 | -0.01 | 1.07 | 1.19 | 1.28 | -0.02 | 1.253 | 0.471 | 29.60 | 8.4 |
| 6.3 | 2.06 | 1.94 | 0.70 | -0.14 | 1.24 | 1.30 | 0.55 | 0.15 | 1.312 | 0.391 | 24.96 | 5.4 |
| 6.4 | 1.67 | 1.58 | 1.08 | -0.08 | 0.88 | 0.85 | 0.11 | -0.15 | 1.228 | 0.251 | 16.26 | 2.6 |
| 6.5 | 1.38 | 1.35 | 1.38 | 0.14 | 0.58 | 0.56 | 0.05 | -0.07 | 1.182 | 0.168 | 11.09 | 1.6 |
| 6.6 | 1.69 | 1.65 | 1.55 | 0.03 | 0.17 | 0.16 | 0.03 | 0.05 | 1.278 | 0.046 | 3.08 | 1.5 |
| 6.7 | 1.87 | 1.83 | 1.67 | -0.01 | 0.11 | 0.10 | 0.02 | 0.03 | 1.339 | 0.028 | 1.90 | 2.1 |
| 6.8 | 2.03 | 1.99 | 1.79 | -0.01 | 0.05 | 0.04 | 0.01 | 0.01 | 1.391 | 0.013 | 0.86 | 2.7 |
| 6.9 | 2.21 | 2.16 | 1.88 | -0.01 | 0.06 | 0.05 | 0.05 | 0.00 | 1.443 | 0.019 | 1.35 | 3.3 |
| 7.0 | 2.35 | 2.27 | 1.96 | 0.00 | 0.15 | 0.15 | 0.10 | 0.00 | 1.482 | 0.044 | 3.11 | 3.8 |
| 7.1 | 2.40 | 2.31 | 1.88 | 0.00 | 0.15 | 0.21 | 0.20 | 0.01 | 1.483 | 0.063 | 4.55 | 3.9 |
| 7.2 | 2.64 | 2.41 | 1.92 | -0.01 | 0.29 | 0.18 | 0.05 | -0.01 | 1.525 | 0.057 | 4.16 | 4.4 |
| 7.3 | 2.53 | 2.54 | 2.03 | 0.01 | 0.78 | 0.33 | 0.07 | 0.01 | 1.543 | 0.128 | 9.46 | 4.9 |
| 7.4 | 2.52 | 2.51 | 2.06 | 0.00 | 0.70 | 0.50 | 0.10 | 0.02 | 1.543 | 0.140 | 10.49 | 4.9 |
| 7.5 | 2.38 | 2.53 | 2.13 | 0.00 | 0.79 | 0.71 | 0.16 | -0.01 | 1.542 | 0.180 | 13.68 | 5.1 |
| 7.6 | 2.15 | 2.18 | 2.06 | -0.01 | 0.89 | 0.77 | 0.20 | -0.05 | 1.475 | 0.210 | 16.20 | 4.5 |
| 7.7 | 1.71 | 2.39 | 2.11 | -0.01 | 0.74 | 0.67 | 0.15 | 0.01 | 1.449 | 0.179 | 13.96 | 4.1 |
| 7.8 | 2.01 | 1.92 | 2.15 | 0.02 | 0.36 | 0.88 | 0.13 | 0.02 | 1.432 | 0.159 | 12.55 | 3.8 |
| 7.9 | 2.07 | 1.83 | 2.14 | -0.07 | 0.37 | 0.42 | 0.19 | -0.04 | 1.424 | 0.114 | 9.15 | 3.3 |
| 8.0 | 2.10 | 2.12 | 2.23 | 0.01 | 0.29 | 0.32 | 0.08 | -0.01 | 1.467 | 0.079 | 6.39 | 3.7 |
| 8.1 | 2.28 | 2.20 | 2.31 | 0.00 | 0.32 | 0.28 | 0.10 | 0.03 | 1.507 | 0.078 | 6.38 | 4.2 |
| 8.2 | 2.36 | 2.32 | 2.43 | -0.01 | 0.14 | 0.20 | 0.09 | 0.00 | 1.540 | 0.047 | 3.91 | 4.6 |
| 8.3 | 2.55 | 2.51 | 2.61 | -0.03 | 0.34 | 0.36 | 0.23 | -0.08 | 1.602 | 0.097 | 8.15 | 5.5 |
| 8.4 | 2.59 | 2.55 | 2.62 | 0.00 | 0.45 | 0.42 | 0.41 | 0.11 | 1.613 | 0.132 | 11.22 | 5.8 |
| 8.5 | 2.69 | 2.69 | 2.72 | -0.05 | 0.55 | 0.50 | 0.43 | -0.02 | 1.650 | 0.149 | 12.88 | 6.3 |
| 8.6 | 2.75 | 2.76 | 2.75 | 0.00 | 0.76 | 0.73 | 0.66 | -0.01 | 1.672 | 0.214 | 18.65 | 6.9 |
| 8.7 | 2.58 | 2.60 | 2.70 | 0.01 | 1.00 | 0.96 | 0.98 | 0.02 | 1.648 | 0.298 | 26.27 | 7.2 |
| 8.8 | 2.40 | 2.48 | 2.37 | 0.00 | 1.03 | 1.04 | 1.16 | 0.01 | 1.592 | 0.338 | 30.18 | 6.8 |
| 8.9 | 2.22 | 2.25 | 2.05 | -0.01 | 0.99 | 1.10 | 1.08 | 0.01 | 1.516 | 0.349 | 31.46 | 6.0 |
| 9.0 | 2.10 | 2.09 | 1.87 | -0.03 | 0.85 | 0.89 | 0.83 | 0.01 | 1.452 | 0.295 | 26.95 | 4.8 |
| 9.1 | 2.27 | 2.14 | 1.96 | -0.01 | 0.63 | 0.63 | 0.55 | -0.01 | 1.471 | 0.204 | 18.81 | 4.3 |
| 9.2 | 2.52 | 2.59 | 2.24 | -0.02 | 0.69 | 0.64 | 0.48 | 0.00 | 1.577 | 0.191 | 17.80 | 5.5 |
| 9.3 | 2.63 | 2.50 | 2.47 | -0.04 | 1.02 | 0.92 | 0.83 | 0.01 | 1.617 | 0.285 | 26.91 | 6.7 |
| 9.4 | 2.55 | 2.52 | 2.27 | 0.00 | 1.03 | 1.19 | 0.99 | -0.02 | 1.599 | 0.334 | 31.84 | 6.9 |
| 9.5 | 2.50 | 2.34 | 1.92 | 0.00 | 1.19 | 1.17 | 0.97 | 0.01 | 1.543 | 0.360 | 34.65 | 6.4 |
| 9.6 | 2.88 | 2.37 | 1.83 | -0.03 | 1.34 | 1.05 | 0.90 | -0.01 | 1.575 | 0.349 | 33.92 | 6.7 |
| 9.7 | 2.71 | 2.98 | 1.78 | -0.23 | 2.96 | 2.18 | 0.89 | 0.09 | 1.687 | 0.596 | 58.56 | 10.8 |
| 9.8 | 1.85 | 2.37 | 1.65 | -0.21 | 1.63 | 2.09 | 0.69 | -0.15 | 1.483 | 0.495 | 49.14 | 7.5 |
| 9.9 | 0.83 | 0.53 | 1.74 | 0.07 | 1.12 | 1.36 | 0.49 | 0.16 | 1.110 | 0.446 | 44.72 | 6.4 |
| 10.0 | 1.35 | 1.31 | 1.72 | 0.01 | 0.82 | 0.67 | 0.49 | 0.01 | 1.237 | 0.268 | 27.14 | 2.7 |
| 10.1 | 1.26 | 1.45 | 1.82 | -0.01 | 0.51 | 0.71 | 0.36 | -0.01 | 1.248 | 0.211 | 21.57 | 2.3 |
| 10.2 | 1.58 | 1.38 | 1.93 | 0.00 | 0.39 | 0.35 | 0.25 | 0.00 | 1.284 | 0.129 | 13.32 | 1.9 |
| 10.3 | 1.76 | 1.77 | 2.09 | 0.00 | 0.41 | 0.34 | 0.23 | 0.00 | 1.373 | 0.119 | 12.39 | 2.8 |
| 10.4 | 1.85 | 1.92 | 2.22 | -0.01 | 0.33 | 0.38 | 0.25 | 0.00 | 1.416 | 0.112 | 11.79 | 3.2 |
| 10.5 | 2.08 | 2.00 | 2.35 | -0.01 | 0.27 | 0.34 | 0.27 | 0.00 | 1.467 | 0.100 | 10.63 | 3.8 |
| 10.6 | 2.34 | 2.24 | 2.65 | -0.01 | 0.36 | 0.26 | 0.36 | -0.01 | 1.556 | 0.106 | 11.33 | 4.9 |
| 10.7 | 2.45 | 2.39 | 2.17 | -0.03 | 0.44 | 0.53 | 0.68 | -0.03 | 1.539 | 0.178 | 19.34 | 5.0 |
| 10.8 | 2.45 | 2.51 | 2.77 | 0.05 | 0.45 | 0.37 | 0.47 | 0.02 | 1.611 | 0.133 | 14.55 | 5.7 |
| 10.9 | 2.31 | 2.33 | 2.47 | 0.01 | 0.95 | 0.87 | 0.91 | -0.01 | 1.566 | 0.290 | 32.05 | 6.1 |
| 11.0 | 2.31 | 2.40 | 2.52 | 0.01 | 0.82 | 0.71 | 0.71 | 0.01 | 1.570 | 0.237 | 26.46 | 5.7 |
| 11.1 | 2.37 | 2.60 | 2.58 | 0.00 | 0.96 | 0.94 | 0.99 | 0.00 | 1.614 | 0.298 | 33.54 | 6.7 |
| 11.2 | 2.30 | 2.24 | 2.31 | 0.03 | 0.88 | 1.10 | 0.86 | 0.00 | 1.542 | 0.308 | 34.95 | 6.0 |
| 11.3 | 2.52 | 2.39 | 2.71 | 0.01 | 0.95 | 0.80 | 0.78 | 0.00 | 1.616 | 0.262 | 29.97 | 6.5 |
| 11.4 | 2.51 | 2.53 | 2.68 | 0.02 | 1.00 | 1.03 | 1.14 | 0.01 | 1.636 | 0.323 | 37.31 | 7.2 |
| 11.5 | 2.61 | 2.55 | 2.47 | 0.00 | 1.03 | 0.99 | 1.06 | 0.01 | 1.626 | 0.315 | 36.77 | 7.0 |
| 11.6 | 2.92 | 2.95 | 2.74 | 0.03 | 1.26 | 1.20 | 1.07 | 0.02 | 1.728 | 0.341 | 40.10 | 8.5 |
| 11.7 | 2.91 | 2.76 | 2.83 | 0.00 | 1.59 | 1.47 | 1.19 | -0.04 | 1.733 | 0.410 | 48.63 | 9.3 |
| 11.8 | 2.69 | 2.79 | 2.93 | 0.03 | 2.24 | 2.03 | 1.69 | 0.00 | 1.766 | 0.562 | 67.20 | 11.4 |
| 11.9 | 2.20 | 2.18 | 2.68 | -0.13 | 2.46 | 2.56 | 2.08 | 0.02 | 1.687 | 0.702 | 84.63 | 12.6 |
| 12.0 | 1.70 | 1.66 | 2.71 | 0.00 | 2.18 | 2.29 | 2.36 | -0.08 | 1.593 | 0.714 | 86.90 | 12.2 |
| 12.1 | 1.34 | 1.33 | 1.62 | 0.02 | 1.90 | 1.98 | 2.75 | -0.05 | 1.425 | 0.775 | 95.09 | 12.0 |
| 12.2 | 1.54 | 1.43 | 1.09 | 0.02 | 1.76 | 1.76 | 2.19 | 0.01 | 1.358 | 0.701 | 86.65 | 10.4 |
| 12.3 | 1.31 | 1.37 | 0.98 | -0.04 | 1.94 | 1.92 | 1.69 | -0.01 | 1.310 | 0.706 | 87.99 | 10.3 |
| 12.4 | 1.02 | 1.08 | 1.19 | 0.08 | 1.62 | 1.51 | 1.37 | 0.03 | 1.215 | 0.617 | 77.52 | 8.1 |
| 12.5 | 1.09 | 1.08 | 1.33 | 0.02 | 1.40 | 1.41 | 1.41 | -0.01 | 1.223 | 0.575 | 72.89 | 7.3 |
| 12.6 | 1.15 | 1.08 | 0.81 | 0.01 | 1.04 | 1.01 | 1.27 | 0.01 | 1.121 | 0.494 | 63.08 | 5.6 |
| 12.7 | 1.37 | 1.36 | 1.14 | -0.01 | 1.31 | 1.25 | 0.93 | 0.01 | 1.231 | 0.473 | 60.89 | 5.3 |
| 12.8 | 1.22 | 1.25 | 1.42 | -0.02 | 1.06 | 1.09 | 0.82 | 0.00 | 1.211 | 0.410 | 53.22 | 4.3 |
| 12.9 | 1.32 | 1.43 | 1.70 | 0.00 | 1.05 | 0.99 | 0.82 | 0.01 | 1.275 | 0.374 | 48.84 | 4.2 |
| 13.0 | 1.34 | 1.37 | 1.87 | -0.02 | 1.25 | 1.19 | 1.37 | -0.06 | 1.326 | 0.479 | 63.17 | 6.1 |
| 13.1 | 1.30 | 1.37 | 1.45 | 0.02 | 1.08 | 1.08 | 1.40 | -0.01 | 1.262 | 0.471 | 62.55 | 5.4 |
| 13.2 | 1.24 | 1.25 | 1.28 | 0.00 | 1.12 | 1.14 | 1.30 | 0.02 | 1.222 | 0.487 | 65.13 | 5.5 |
| 13.3 | 1.21 | 1.30 | 1.36 | 0.00 | 0.96 | 0.97 | 1.10 | 0.00 | 1.211 | 0.416 | 56.09 | 4.3 |
| 13.4 | 1.30 | 1.36 | 1.19 | -0.02 | 0.93 | 1.07 | 1.18 | -0.01 | 1.214 | 0.437 | 59.32 | 4.7 |
| 13.5 | 1.34 | 1.32 | 1.22 | 0.01 | 0.90 | 1.01 | 0.90 | 0.00 | 1.201 | 0.390 | 53.32 | 3.9 |
| 13.6 | 1.35 | 1.21 | 1.36 | 0.01 | 0.88 | 0.87 | 0.81 | -0.02 | 1.198 | 0.357 | 49.16 | 3.4 |
| 13.7 | 1.39 | 1.36 | 1.42 | 0.01 | 0.87 | 0.82 | 0.84 | 0.02 | 1.229 | 0.343 | 47.69 | 3.4 |
| 13.8 | 1.38 | 1.40 | 1.55 | 0.00 | 0.78 | 0.81 | 0.77 | -0.01 | 1.242 | 0.317 | 44.34 | 3.1 |
| 14.0 | 1.51 | 1.45 | 1.47 | 0.01 | 0.71 | 0.78 | 0.95 | 0.01 | 1.257 | 0.323 | 45.84 | 3.3 |
| 14.5 | 1.70 | 1.71 | 1.60 | -0.01 | 1.13 | 1.15 | 1.04 | 0.01 | 1.355 | 0.408 | 59.94 | 5.1 |
| 15.0 | 1.49 | 1.35 | 1.45 | 0.01 | 1.18 | 1.26 | 1.08 | 0.01 | 1.281 | 0.457 | 69.55 | 5.3 |
| 15.5 | 1.45 | 1.58 | 1.50 | -0.03 | 1.33 | 1.30 | 1.07 | 0.02 | 1.315 | 0.468 | 73.58 | 5.7 |
| 16.0 | 1.31 | 1.23 | 1.42 | 0.01 | 1.31 | 1.51 | 1.25 | -0.01 | 1.267 | 0.535 | 86.72 | 6.6 |
| 16.5 | 1.09 | 1.21 | 1.26 | 0.01 | 1.01 | 1.07 | 1.09 | -0.01 | 1.178 | 0.448 | 74.95 | 4.7 |
| 17.0 | 1.42 | 1.34 | 1.69 | 0.00 | 0.97 | 1.06 | 1.05 | -0.02 | 1.281 | 0.401 | 69.01 | 4.5 |
| 17.5 | 1.05 | 1.08 | 0.71 | 0.00 | 1.08 | 1.00 | 0.93 | 0.02 | 1.079 | 0.466 | 82.61 | 5.1 |
| 18.0 | 1.00 | 1.16 | 0.87 | -0.01 | 0.96 | 1.03 | 0.94 | -0.01 | 1.098 | 0.444 | 81.03 | 4.6 |
| 18.5 | 1.12 | 1.10 | 1.02 | 0.01 | 0.91 | 0.96 | 0.89 | 0.01 | 1.119 | 0.411 | 77.15 | 3.9 |
| 19.0 | 1.22 | 1.12 | 1.15 | 0.01 | 0.95 | 0.99 | 0.86 | -0.02 | 1.151 | 0.405 | 78.01 | 3.9 |
| 19.5 | 1.24 | 1.16 | 1.05 | -0.01 | 0.95 | 1.01 | 0.87 | 0.01 | 1.149 | 0.410 | 81.11 | 4.0 |
| 20.0 | 1.30 | 1.19 | 1.13 | -0.01 | 1.33 | 1.04 | 0.87 | 0.03 | 1.189 | 0.453 | 91.86 | 4.8 |
| 20.5 | 0.96 | 1.05 | 1.11 | 0.07 | 1.69 | 1.31 | 1.07 | 0.04 | 1.173 | 0.579 | 120.38 | 7.3 |
| 21.0 | 0.60 | 0.76 | 0.94 | 0.00 | 1.11 | 1.07 | 1.01 | -0.03 | 1.019 | 0.522 | 111.20 | 6.4 |
| 21.5 | 0.87 | 0.89 | 1.03 | 0.01 | 1.03 | 0.94 | 0.92 | 0.00 | 1.066 | 0.452 | 98.55 | 4.7 |
| 22.0 | 0.90 | 0.90 | 0.98 | 0.01 | 1.10 | 0.98 | 1.04 | 0.00 | 1.077 | 0.482 | 107.58 | 5.3 |
| 22.5 | 0.83 | 0.79 | 0.89 | -0.01 | 1.08 | 1.12 | 1.18 | 0.01 | 1.059 | 0.532 | 121.35 | 6.4 |
| 23.0 | 0.53 | 0.62 | 0.70 | -0.02 | 1.09 | 1.11 | 0.93 | 0.03 | 0.956 | 0.545 | 127.15 | 7.3 |
| 23.5 | 0.50 | 0.53 | 0.68 | 0.00 | 0.80 | 0.79 | 0.82 | 0.00 | 0.883 | 0.456 | 108.61 | 6.0 |
| 24.0 | 0.62 | 0.66 | 0.77 | -0.01 | 0.79 | 0.79 | 0.78 | 0.00 | 0.929 | 0.424 | 103.16 | 4.8 |
| 24.5 | 0.54 | 0.58 | 0.76 | 0.00 | 0.73 | 0.78 | 0.85 | -0.02 | 0.903 | 0.434 | 107.78 | 5.3 |
| 25.0 | 0.58 | 0.63 | 0.73 | -0.01 | 0.78 | 0.76 | 0.87 | -0.02 | 0.916 | 0.440 | 111.58 | 5.3 |

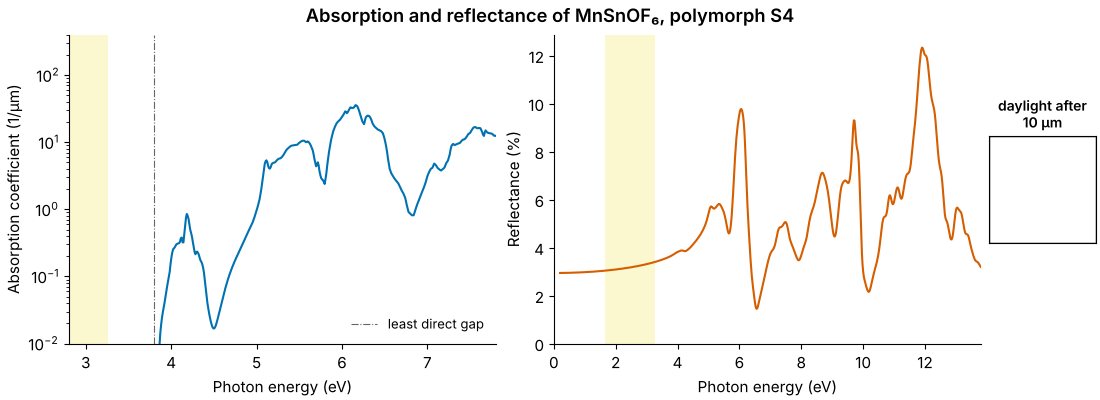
The absorption coefficient of the mean permittivity (left), and the reflectance face on as a mean over polarisations, smoothed by 0.05 eV (middle), moved up by 1.63 eV to HSE06's gap. Yellow marks the visible range. The square is the colour of daylight after 10 µm of the crystal, with no loss to reflection.

Daylight that has passed 10 µm of the crystal has the CIELAB coordinates L* 100, a* 0, b* 0, which is colourless. With no shift it has L* 90, a* 24, b* 27, which is red. Daylight and the eye are the CIE's standards, D65 and the observer of 1931. Excitons, which are left out, absorb below the gap, and so could colour it.

These are the most prominent peaks of the mean ε₂ between bands below 14 eV, after smoothing by 0.1 eV. The shares are those of the transitions within 0.25 eV of each, by the shells on which they start and end.

| Energy (eV) | ε₂ | Largest shares |
| --- | --- | --- |
| 5.50 | 0.51 | Mn d → Sn s 31%, Mn d → F p 25% and Mn d → F s 10% |
| 6.10 | 1.36 | Mn d → Sn s 33% and Mn d → F p 31% |
| 7.58 | 0.56 | F p → O p 82% |
| 8.82 | 1.02 | F p → Sn s 30%, F p → F p 25% and F p → F s 10% |
| 9.72 | 1.48 | F p → Sn s 21%, F p → F p 21% and O p → O p 18% |
| 11.98 | 2.22 | F p → F p 23%, F p → Sn s 20% and F p → Mn d 17% |

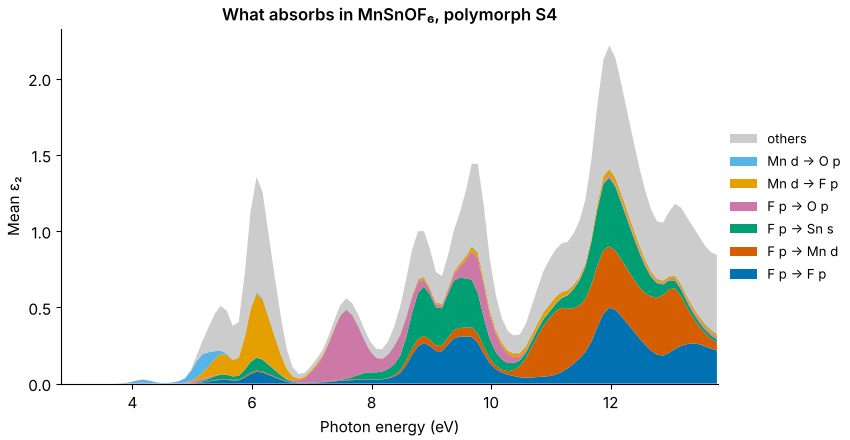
The mean ε₂, moved up by 1.63 eV to HSE06's gap, smoothed by 0.1 eV and split by the shells on which its transitions start and end. The shares are those at the coarser mesh's points, by the states' weights in the atoms' spheres.

#### Energy loss and films

A fast electron loses energy in proportion to −Im(1/ε), which peaks at a plasmon, where ε₁ passes through zero. A peak at which ε₁ stays far from zero comes from transitions between bands, and the main plasmon can lie above the range shown. Local fields, which are left out, move such peaks, and transitions above 30 eV count here only by their static part. The curve is highest near the end of its range, and isn't reliable there, since local fields can damp such a rise strongly and the calculated bands are running out.

A free-standing film of thickness d passes the share |(1 − r²) e^(iδ) / (1 − r² e^(2iδ))|² of the light, with r = (√ε − 1)/(√ε + 1) and δ = 2π √ε d/λ. The table gives it in %, for the mean permittivity.

| Wavelength (nm) | 50 nm | 200 nm | 1000 nm |
| --- | --- | --- | --- |
| 193 | 46.6 | 4.6 | 0.0 |
| 248 | 80.5 | 68.8 | 35.9 |
| 355 | 87.8 | 89.2 | 94.1 |
| 405 | 89.6 | 88.1 | 97.4 |
| 486 | 92.0 | 96.2 | 98.8 |
| 589 | 94.1 | 99.9 | 97.3 |
| 656 | 95.1 | 97.9 | 90.8 |
| 1064 | 97.9 | 88.8 | 91.3 |
| 1550 | 99.0 | 90.5 | 96.7 |
| 2500 | 99.6 | 94.9 | 98.0 |

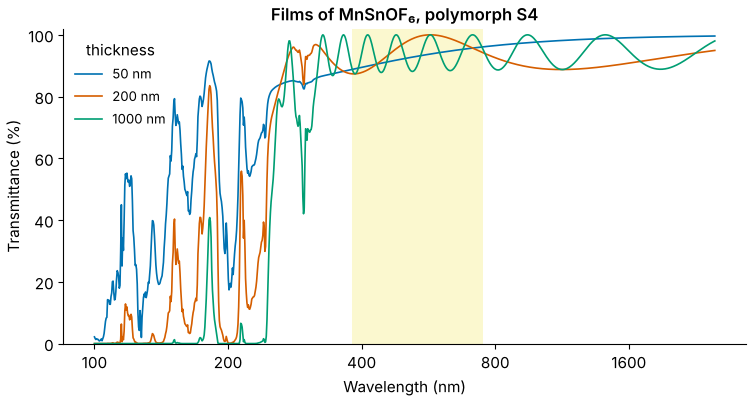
The transmittance of free-standing films of fine grains, with their interference fringes, moved up by 1.63 eV to HSE06's gap. Yellow marks the visible range.

#### Refractive index

Under the gap the principal indices are the roots of the tensor's eigenvalues, and the birefringence is the greatest less the least. The lattice's part, which lowers the index in the infrared, is left out.

| Wavelength (nm) | Least | Middle | Greatest | Mean | Birefringence |
| --- | --- | --- | --- | --- | --- |
| 355 | 1.446 | 1.466 | 1.467 | 1.460 | 0.021 |
| 405 | 1.432 | 1.453 | 1.454 | 1.446 | 0.021 |
| 486 | 1.421 | 1.441 | 1.442 | 1.435 | 0.021 |
| 589 | 1.414 | 1.434 | 1.435 | 1.428 | 0.021 |
| 656 | 1.411 | 1.431 | 1.432 | 1.425 | 0.021 |
| 1064 | 1.405 | 1.424 | 1.425 | 1.418 | 0.020 |
| 1550 | 1.403 | 1.422 | 1.423 | 1.416 | 0.020 |
| 2500 | 1.401 | 1.421 | 1.422 | 1.415 | 0.020 |
| 5000 | 1.401 | 1.420 | 1.421 | 1.414 | 0.020 |

The Abbe number is (n₅₈₉ − 1)/(n₄₈₆ − n₆₅₆) = 0.4276/0.01015 = 42. Infrared phonons and excitons, which are missing, would both lower it.

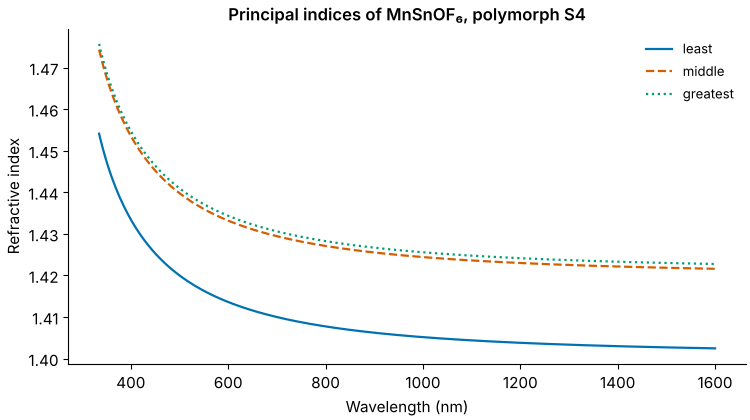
The three principal refractive indices where the crystal doesn't absorb by direct transitions, moved up by 1.63 eV to HSE06's gap. The lattice's part is left out.

Up to 2.85 eV the mean permittivity fits Sellmeier's form n² = 1.5902 + 0.4089 λ²/(λ² − 0.03019), with λ in µm, and misses by 2.4e-05 as a root mean square. From it come the group index, n − λ dn/dλ, and the dispersion of the group velocity, λ³/(2πc²) d²n/dλ². The lattice's part, which turns the dispersion negative in the infrared, is left out.

| Wavelength (nm) | Index | Group index | Dispersion (fs²/mm) |
| --- | --- | --- | --- |
| 486 | 1.435 | 1.483 | 146 |
| 589 | 1.428 | 1.458 | 105 |
| 656 | 1.425 | 1.448 | 89 |
| 1064 | 1.418 | 1.426 | 47 |
| 1550 | 1.416 | 1.419 | 31 |
| 2500 | 1.415 | 1.416 | 19 |

#### As a solar absorber

A film of thickness d with a mirror behind it absorbs the share 1 − exp(−2αd) of each energy in the standard spectrum AM1.5G (ASTM G173, 1000 W/m²), which gives its short-circuit current J. Its dark current is taken as the emission of a perfect absorber with its gap of 3.7762 eV, without spin–orbit coupling, at 300 K: J₀ = 2πq (kT)³ (x² + 2x + 2) exp(−x)/(h³c²) = 2.16e-57 mA/cm², with q the electron's charge and x the gap over kT. So a weak edge lowers the current, and isn't allowed to raise the open-circuit voltage, V = kT ln(J/J₀ + 1)/q. The efficiency is the greatest power on the diode's curve, J × V × the fill factor, over the sunlight's. All the sunlight above the gap would give 0.1 mA/cm² and 0.3%, which is Shockley and Queisser's limit. Defects, reflection and transport are left out.

| Thickness (nm) | J (mA/cm²) | Share of the light above the gap (%) | V (V) | Fill factor | Efficiency (%) |
| --- | --- | --- | --- | --- | --- |
| 50 | 0.00 | 0 | 3.165 | 0.953 | 0.0 |
| 100 | 0.00 | 1 | 3.182 | 0.953 | 0.0 |
| 200 | 0.00 | 1 | 3.200 | 0.953 | 0.0 |
| 500 | 0.00 | 3 | 3.222 | 0.954 | 0.0 |
| 1000 | 0.01 | 5 | 3.239 | 0.954 | 0.0 |
| 2000 | 0.01 | 10 | 3.253 | 0.954 | 0.0 |
| 5000 | 0.02 | 18 | 3.270 | 0.954 | 0.1 |

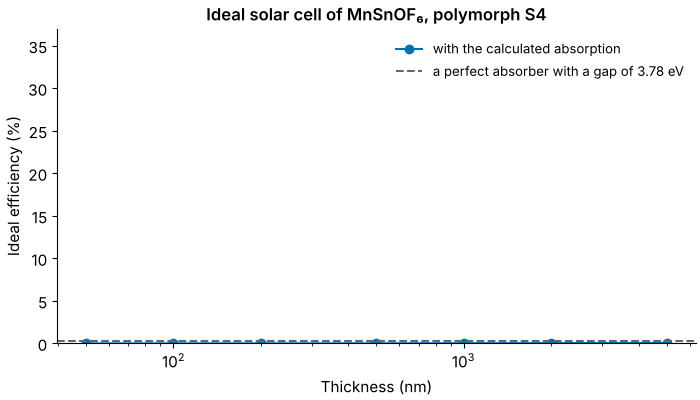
An ideal solar cell's efficiency against the film's thickness, with two passes of the light and a perfect absorber's dark current.

#### Error bars

Each value was found again from the coarser mesh's spectrum, and with the gap raised by its own error bar. Its error bar is the root of the sum of the two changes' squares. That covers the sampling of the Brillouin zone alone. The last column has each value with r²SCAN+rVV10+U's own gap, and so shows how much it hangs on the functional. Neither covers excitons, local fields or the lattice's motion.

|  | Finer mesh | Coarser mesh | Gap raised by its error bar | ± | Shifted by 1.18 eV | With no shift |
| --- | --- | --- | --- | --- | --- | --- |
| Mean electronic permittivity after the shift | 1.999 | 1.988 | 1.997 | 0.011 | 2.036 | 2.154 |
| Least principal permittivity | 1.962 | 1.950 | 1.960 | 0.013 | 1.997 | 2.111 |
| Greatest principal permittivity | 2.019 | 2.007 | 2.017 | 0.012 | 2.057 | 2.178 |
| Mean index at 589 nm | 1.4276 | 1.4234 | 1.4267 | 0.0042 | 1.4433 | – |
| Birefringence at 589 nm without local fields | 0.0208 | 0.0210 | 0.0207 | 0.0002 | 0.0215 | – |
| Abbe number | 42.1 | 42.2 | 42.5 | 0.4 | 35.2 | – |
| Energy at which absorption first reaches 1 per µm (eV) | 5.004 | 5.051 | 5.029 | 0.053 | 4.566 | 3.413 |
| Absorption 0.5 eV above the least direct gap (1/µm) | 0.24 | 0.24 | 0.23 | 0.01 | 0.22 | 0.15 |
| Absorption 1 eV above the least direct gap (1/µm) | 0.24 | 0.15 | 0.25 | 0.09 | 0.22 | 0.16 |
| Ideal solar efficiency of a 500 nm film (%) | 0.01 | 0.01 | 0.01 | 0.00 | 0.29 | 2.81 |
| Ideal solar efficiency of a 2 µm film (%) | 0.03 | 0.02 | 0.02 | 0.01 | 0.76 | 6.58 |
| Solar limit of a perfect absorber with the same gap (%) | 0.33 | 0.33 | 0.26 | 0.07 | 2.12 | 19.65 |
| Reflectance at 589 nm (%) | 3.10 | 3.05 | 3.09 | 0.05 | 3.29 | 4.00 |

The error bar of HSE06's gaps is the 0.0257 eV between its two meshes, and covers the mesh alone.

#### Limits

The shift rests on HSE06. Another hybrid can give another gap, which the error bars don't cover.

Local fields differ between the axes, so they can change the birefringence by far more than its error bar here. A self-consistent response to a field includes them, and this spectrum doesn't.

Transitions within an open shell (d–d or f–f), which are weak but can set a crystal's colour, aren't described by independent electrons. Nor are the multiplets and the pull of a hole left in such a shell, so an edge that starts on one is rough.

```

mean index at 589 nm: 1.476, not 1.428 (3% more)
local fields are still left out, and the other values, tables and pictures keep the first bands
wall time: 3225 s on 16 CPU cores (AMD EPYC)
```

Further known sources of error: the limited number of empty bands.

## Carrier masses of MnSnOF6 (S4)

The bands are VASP's, in r²SCAN, with a Hubbard U where the polymorph has one.

The values are those of state S4, which stands for the polymorph.

### The bands

The cell, in Å, is the one relaxed in r²SCAN+rVV10, with 36 atoms. Tensors below are in its Cartesian frame, directions in square brackets are the nearest short multiples of its vectors, within 8°, and k-points are fractions of its reciprocal vectors.

```
    8.0466     0.0000     0.0000
    0.0000     8.0563     0.0000
    0.0000     0.0000     8.1247
```

The density was found in r²SCAN+U without spin–orbit coupling, in VASP, with plane waves to 500 eV on a 3×3×3 mesh. rVV10, which serves the forces, is left out. U − J is 1.7 eV on Mn d, as fixed by matching HSE06's moment in this compound. The moments were started opposed, as in the lowest of the calculated orders that fit this cell, and the cell ended with 4.0 μB. That state is kept at every temperature. That parts the two spins' edges by 18 meV for holes and 694 meV for electrons. Once heat disorders the moments both spins would count alike, which can double a band's effective density of states and add up to (k/e) ln 2 to the size of its Seebeck coefficient.

VASP printed these iterations, with the energy, its change and the residuals:

```
       N       E                     dE             d eps       ncg     rms          rms(c)
DAV:   1     0.838854148257E+04    0.83885E+04   -0.10489E+05 14194   0.790E+03
DAV:   2     0.336363386461E+04   -0.50249E+04   -0.44499E+04 11726   0.207E+03
DAV:   3     0.692049734685E+03   -0.26716E+04   -0.25026E+04 13004   0.822E+02
DAV:   4    -0.183832922952E+03   -0.87588E+03   -0.81284E+03 14672   0.604E+02
DAV:   5    -0.405919335603E+03   -0.22209E+03   -0.20907E+03 15024   0.448E+02
DAV:   6    -0.465372670411E+03   -0.59453E+02   -0.56947E+02 15200   0.255E+02    0.710E+01
DAV:   7    -0.346643314105E+03    0.11873E+03   -0.24433E+02 14576   0.180E+02    0.429E+01
DAV:   8    -0.350798392234E+03   -0.41551E+01   -0.51908E+01 15200   0.873E+01    0.341E+01
DAV:   9    -0.348730058077E+03    0.20683E+01   -0.39858E+01 14872   0.923E+01    0.173E+01
DAV:  10    -0.350548060919E+03   -0.18180E+01   -0.12392E+01 14920   0.474E+01    0.121E+01
DAV:  11    -0.350964755984E+03   -0.41670E+00   -0.26688E+00 14952   0.195E+01    0.589E+00
DAV:  12    -0.350940077569E+03    0.24678E-01   -0.11771E+00 14464   0.183E+01    0.327E+00
DAV:  13    -0.350974275976E+03   -0.34198E-01   -0.31142E-01 15040   0.499E+00    0.171E+00
DAV:  14    -0.350973433776E+03    0.84220E-03   -0.12915E-01 14088   0.616E+00    0.179E+00
DAV:  15    -0.350968551911E+03    0.48819E-02   -0.31859E-02 14856   0.286E+00    0.424E-01
DAV:  16    -0.350969045640E+03   -0.49373E-03   -0.10236E-02 14760   0.118E+00    0.354E-01
DAV:  17    -0.350968834453E+03    0.21119E-03   -0.22324E-03 12312   0.526E-01    0.860E-02
DAV:  18    -0.350969274985E+03   -0.44053E-03   -0.50398E-04  7720   0.295E-01    0.163E-01
DAV:  19    -0.350969329535E+03   -0.54550E-04   -0.25551E-04  7304   0.136E-01    0.290E-02
DAV:  20    -0.350969358462E+03   -0.28927E-04   -0.76733E-05  6304   0.144E-01    0.408E-02
DAV:  21    -0.350969389571E+03   -0.31109E-04   -0.32813E-05  6144   0.847E-02    0.893E-03
DAV:  22    -0.350969409420E+03   -0.19850E-04   -0.26567E-05  6080   0.813E-02    0.613E-03
DAV:  23    -0.350969419511E+03   -0.10090E-04   -0.21019E-05  6080   0.720E-02    0.495E-03
DAV:  24    -0.350969419634E+03   -0.12341E-06   -0.18206E-05  6080   0.699E-02
   1 F= -.35096942E+03 E0= -.35096942E+03  d E =-.855108E-15  mag=     4.0000
```

Transport needs the bands' slopes within a few kT of each edge, which a uniform mesh smooths over where a valley is narrow. So the levels were found on a 6×6×6 mesh. No band bends sharply enough near an edge to need a finer spacing there. The mesh has 80 distinct k-points. 12 valence and 6 conduction levels come within 1.2 eV of the edges, and BoltzTraP2 fitted each by a Fourier series that reaches 90 Å in real space. The density, the levels and the fit took 10412 s on 16 CPUs (AMD EPYC).

These are the levels in eV that VASP returned at those k-points, beginning with the nearest to either edge. V1 is the highest valence level and C1 the lowest conduction level.

| k | V3 | V2 | V1 | C1 | C2 | C3 |
| --- | --- | --- | --- | --- | --- | --- |
| (0, 0, 0) | 0.2848 | 0.5021 | 0.5201 | 2.6880 | 2.7336 | 2.8138 |
| (0.5, 0, 0.333) | 0.1957 | 0.2080 | 0.2088 | 2.6765 | 2.7241 | 2.8135 |
| (0.5, 0, 0.5) | 0.1986 | 0.2087 | 0.2105 | 2.6765 | 2.7234 | 2.8132 |
| (0, 0, 0.167) | 0.2876 | 0.5020 | 0.5200 | 2.6880 | 2.7333 | 2.8134 |
| (0, 0, 0.333) | 0.2942 | 0.5019 | 0.5199 | 2.6886 | 2.7333 | 2.8133 |
| (0, 0, 0.5) | 0.2974 | 0.5019 | 0.5199 | 2.6887 | 2.7331 | 2.8131 |
| (0.5, 0, 0) | 0.1888 | 0.2059 | 0.2064 | 2.6767 | 2.7262 | 2.8147 |
| (0.5, 0, 0.167) | 0.1904 | 0.2067 | 0.2069 | 2.6767 | 2.7257 | 2.8143 |
| (0.333, 0, 0) | 0.2422 | 0.3425 | 0.3614 | 2.6795 | 2.7281 | 2.8142 |
| (0.333, 0, 0.167) | 0.2443 | 0.3429 | 0.3618 | 2.6795 | 2.7276 | 2.8141 |
| (0.333, 0, 0.333) | 0.2486 | 0.3438 | 0.3627 | 2.6795 | 2.7263 | 2.8134 |
| (0.333, 0, 0.5) | 0.2509 | 0.3444 | 0.3633 | 2.6797 | 2.7259 | 2.8133 |
| (0.167, 0, 0) | 0.2739 | 0.4599 | 0.4782 | 2.6849 | 2.7317 | 2.8139 |
| (0.167, 0, 0.167) | 0.2766 | 0.4599 | 0.4782 | 2.6852 | 2.7314 | 2.8137 |
| (0.167, 0, 0.333) | 0.2826 | 0.4600 | 0.4783 | 2.6857 | 2.7310 | 2.8134 |
| (0.167, 0, 0.5) | 0.2855 | 0.4600 | 0.4783 | 2.6858 | 2.7307 | 2.8131 |
| (0.5, 0.167, 0.5) | 0.1991 | 0.2073 | 0.2107 | 2.6862 | 2.7235 | 2.8107 |
| (0.5, 0.167, 0.333) | 0.1972 | 0.2064 | 0.2099 | 2.6863 | 2.7242 | 2.8112 |
| (0.5, 0.167, 0) | 0.1915 | 0.2040 | 0.2083 | 2.6865 | 2.7263 | 2.8129 |
| (0.5, 0.167, 0.167) | 0.1935 | 0.2047 | 0.2088 | 2.6865 | 2.7258 | 2.8123 |
| (0.333, −0.167, 0.167) | 0.2388 | 0.3238 | 0.3414 | 2.6891 | 2.7276 | 2.8122 |
| (0.333, −0.167, 0.333) | 0.2428 | 0.3242 | 0.3419 | 2.6891 | 2.7264 | 2.8112 |
| (0.333, −0.167, 0) | 0.2369 | 0.3236 | 0.3412 | 2.6892 | 2.7282 | 2.8128 |
| (0.333, −0.167, 0.5) | 0.2449 | 0.3244 | 0.3422 | 2.6892 | 2.7259 | 2.8107 |
| (0.333, 0.167, 0) | 0.2366 | 0.3221 | 0.3429 | 2.6894 | 2.7283 | 2.8127 |
| (0.333, 0.167, 0.167) | 0.2386 | 0.3224 | 0.3430 | 2.6894 | 2.7277 | 2.8120 |
| (0.333, 0.167, 0.333) | 0.2425 | 0.3229 | 0.3433 | 2.6894 | 2.7265 | 2.8111 |
| (0.333, 0.167, 0.5) | 0.2446 | 0.3231 | 0.3435 | 2.6895 | 2.7260 | 2.8105 |
| (0.167, −0.167, 0) | 0.2643 | 0.4242 | 0.4423 | 2.6949 | 2.7320 | 2.8123 |
| (0.167, −0.167, 0.167) | 0.2668 | 0.4241 | 0.4422 | 2.6949 | 2.7316 | 2.8118 |
| (0.167, −0.167, 0.333) | 0.2722 | 0.4241 | 0.4421 | 2.6951 | 2.7310 | 2.8111 |
| (0.167, 0.167, 0) | 0.2645 | 0.4237 | 0.4428 | 2.6952 | 2.7320 | 2.8121 |
| (0.167, 0.167, 0.167) | 0.2669 | 0.4236 | 0.4427 | 2.6952 | 2.7316 | 2.8117 |
| (0.167, −0.167, 0.5) | 0.2749 | 0.4241 | 0.4421 | 2.6952 | 2.7307 | 2.8107 |
| (0.167, 0.167, 0.333) | 0.2722 | 0.4236 | 0.4427 | 2.6954 | 2.7311 | 2.8109 |
| (0.167, 0.167, 0.5) | 0.2749 | 0.4236 | 0.4426 | 2.6955 | 2.7308 | 2.8105 |
| (0, 0.167, 0) | 0.2739 | 0.4598 | 0.4781 | 2.6977 | 2.7338 | 2.8120 |
| (0, 0.167, 0.167) | 0.2765 | 0.4598 | 0.4781 | 2.6978 | 2.7336 | 2.8116 |
| (0, 0.167, 0.333) | 0.2825 | 0.4599 | 0.4782 | 2.6984 | 2.7334 | 2.8110 |
| (0, 0.167, 0.5) | 0.2855 | 0.4601 | 0.4783 | 2.6985 | 2.7333 | 2.8107 |
| (0.5, 0.333, 0.5) | 0.2007 | 0.2056 | 0.2103 | 2.7114 | 2.7238 | 2.8057 |
| (0.5, 0.333, 0.333) | 0.1997 | 0.2053 | 0.2100 | 2.7116 | 2.7246 | 2.8066 |
| (0.5, 0.333, 0.167) | 0.1976 | 0.2044 | 0.2093 | 2.7118 | 2.7260 | 2.8082 |
| (0.5, 0.333, 0) | 0.1965 | 0.2039 | 0.2089 | 2.7119 | 2.7267 | 2.8092 |
| (0.333, −0.333, 0.333) | 0.2256 | 0.2673 | 0.2852 | 2.7141 | 2.7268 | 2.8067 |
| (0.333, −0.333, 0.5) | 0.2273 | 0.2672 | 0.2851 | 2.7141 | 2.7263 | 2.8059 |
| (0.333, −0.333, 0.167) | 0.2223 | 0.2673 | 0.2853 | 2.7143 | 2.7280 | 2.8083 |
| (0.333, −0.333, 0) | 0.2206 | 0.2673 | 0.2853 | 2.7145 | 2.7286 | 2.8092 |
| (0.333, 0.333, 0.333) | 0.2257 | 0.2657 | 0.2867 | 2.7146 | 2.7269 | 2.8065 |
| (0.333, 0.333, 0.5) | 0.2273 | 0.2656 | 0.2866 | 2.7146 | 2.7263 | 2.8056 |
| (0.333, 0.333, 0.167) | 0.2226 | 0.2657 | 0.2868 | 2.7147 | 2.7281 | 2.8081 |
| (0.333, 0.333, 0) | 0.2210 | 0.2657 | 0.2868 | 2.7149 | 2.7288 | 2.8091 |
| (0.167, −0.333, 0.5) | 0.2443 | 0.3243 | 0.3428 | 2.7196 | 2.7310 | 2.8059 |
| (0.167, −0.333, 0) | 0.2363 | 0.3230 | 0.3419 | 2.7197 | 2.7325 | 2.8090 |
| (0.167, −0.333, 0.167) | 0.2382 | 0.3233 | 0.3421 | 2.7197 | 2.7320 | 2.8082 |
| (0.167, −0.333, 0.333) | 0.2422 | 0.3239 | 0.3425 | 2.7197 | 2.7314 | 2.8066 |
| (0.167, 0.333, 0) | 0.2370 | 0.3228 | 0.3420 | 2.7201 | 2.7326 | 2.8087 |
| (0.167, 0.333, 0.167) | 0.2389 | 0.3230 | 0.3422 | 2.7201 | 2.7321 | 2.8080 |
| (0.167, 0.333, 0.333) | 0.2427 | 0.3235 | 0.3428 | 2.7201 | 2.7315 | 2.8064 |
| (0.167, 0.333, 0.5) | 0.2446 | 0.3238 | 0.3433 | 2.7201 | 2.7310 | 2.8057 |
| (0, 0.333, 0) | 0.2420 | 0.3423 | 0.3611 | 2.7226 | 2.7342 | 2.8088 |
| (0, 0.333, 0.167) | 0.2441 | 0.3429 | 0.3617 | 2.7226 | 2.7341 | 2.8081 |
| (0, 0.333, 0.333) | 0.2483 | 0.3440 | 0.3627 | 2.7227 | 2.7337 | 2.8065 |
| (0, 0.333, 0.5) | 0.2505 | 0.3446 | 0.3633 | 2.7229 | 2.7338 | 2.8059 |
| (0.5, 0.5, 0.5) | 0.2017 | 0.2047 | 0.2095 | 2.7233 | 2.7314 | 2.8037 |
| (0.5, 0.5, 0.333) | 0.2008 | 0.2049 | 0.2093 | 2.7244 | 2.7314 | 2.8047 |
| (0.5, 0.5, 0.167) | 0.1988 | 0.2050 | 0.2089 | 2.7257 | 2.7316 | 2.8067 |
| (0.333, 0.5, 0.5) | 0.1987 | 0.2036 | 0.2171 | 2.7259 | 2.7339 | 2.8036 |
| (0.5, 0.5, 0) | 0.1975 | 0.2051 | 0.2088 | 2.7263 | 2.7318 | 2.8075 |
| (0.333, 0.5, 0.333) | 0.1980 | 0.2023 | 0.2165 | 2.7266 | 2.7340 | 2.8047 |
| (0.333, 0.5, 0.167) | 0.1971 | 0.2000 | 0.2154 | 2.7277 | 2.7339 | 2.8066 |
| (0.333, 0.5, 0) | 0.1966 | 0.1987 | 0.2149 | 2.7284 | 2.7340 | 2.8075 |
| (0.167, 0.5, 0.5) | 0.2037 | 0.2046 | 0.2242 | 2.7308 | 2.7388 | 2.8039 |
| (0.167, 0.5, 0.333) | 0.2020 | 0.2029 | 0.2226 | 2.7312 | 2.7387 | 2.8048 |
| (0.167, 0.5, 0.167) | 0.1997 | 0.2001 | 0.2199 | 2.7320 | 2.7387 | 2.8067 |
| (0.167, 0.5, 0) | 0.1988 | 0.1988 | 0.2187 | 2.7324 | 2.7387 | 2.8076 |
| (0, 0.5, 0.5) | 0.2037 | 0.2074 | 0.2268 | 2.7333 | 2.7410 | 2.8039 |
| (0, 0.5, 0.333) | 0.2018 | 0.2053 | 0.2248 | 2.7335 | 2.7412 | 2.8048 |
| (0, 0.5, 0.167) | 0.1996 | 0.2017 | 0.2213 | 2.7342 | 2.7410 | 2.8069 |
| (0, 0.5, 0) | 0.1988 | 0.2000 | 0.2196 | 2.7344 | 2.7411 | 2.8076 |

BoltzTraP2 returned 0.5201 eV for the valence band's top and 2.6765 eV for the conduction band's bottom. Their difference is a gap of 2.156 eV, against 1.627 eV in the run that relaxed the cell, which had rVV10 and other settings, and no Hubbard term. The gap is left as it is, with no hybrid's correction.

A series can swing between its points, so 40 further k-points beside the edges were calculated and kept out of the fit:

| k | V1 calculated | V1 fitted | C1 calculated | C1 fitted |
| --- | --- | --- | --- | --- |
| (0.005, −0.012, −0.007) | 0.5199 | 0.5198 | 2.6880 | 2.6880 |
| (−0.026, −0.009, 0.019) | 0.5188 | 0.5185 | 2.6879 | 2.6879 |
| (−0.016, 0.032, −0.047) | 0.5181 | 0.5174 | 2.6883 | 2.6882 |
| (−0.068, 0.059, 0.038) | 0.5077 | 0.5047 | 2.6886 | 2.6885 |
| (0.005, −0.012, 0.159) | 0.5197 | 0.5197 | 2.6880 | 2.6880 |
| (−0.026, −0.009, 0.185) | 0.5188 | 0.5184 | 2.6880 | 2.6880 |
| (−0.016, 0.032, 0.12) | 0.5181 | 0.5173 | 2.6883 | 2.6882 |
| (−0.068, 0.059, 0.205) | 0.5077 | 0.5046 | 2.6889 | 2.6887 |
| (0.005, −0.012, 0.326) | 0.5196 | 0.5196 | 2.6886 | 2.6886 |
| (−0.026, −0.009, 0.352) | 0.5187 | 0.5183 | 2.6886 | 2.6886 |
| (−0.016, 0.032, 0.286) | 0.5179 | 0.5172 | 2.6887 | 2.6887 |
| (−0.068, 0.059, 0.371) | 0.5077 | 0.5046 | 2.6893 | 2.6892 |
| (0.005, −0.012, 0.493) | 0.5196 | 0.5196 | 2.6888 | 2.6887 |
| (−0.026, −0.009, −0.481) | 0.5187 | 0.5183 | 2.6887 | 2.6886 |
| (−0.016, 0.032, 0.453) | 0.5179 | 0.5172 | 2.6891 | 2.6890 |
| (−0.068, 0.059, −0.462) | 0.5077 | 0.5046 | 2.6895 | 2.6893 |
| (0.005, 0.155, −0.007) | 0.4837 | 0.4829 | 2.6964 | 2.6963 |
| (−0.026, 0.158, 0.019) | 0.4813 | 0.4805 | 2.6967 | 2.6966 |
| (−0.016, 0.199, −0.047) | 0.4605 | 0.4635 | 2.7015 | 2.7019 |
| (−0.068, 0.226, 0.038) | 0.4390 | 0.4433 | 2.7047 | 2.7054 |
| (0.338, −0.012, −0.007) | 0.3569 | 0.3555 | 2.6794 | 2.6794 |
| (0.307, −0.009, 0.019) | 0.3836 | 0.3897 | 2.6803 | 2.6803 |
| (0.317, 0.032, −0.047) | 0.3748 | 0.3783 | 2.6804 | 2.6803 |
| (0.265, 0.059, 0.038) | 0.4138 | 0.4222 | 2.6830 | 2.6829 |
| (−0.495, −0.012, −0.007) | 0.2096 | 0.2067 | 2.6768 | 2.6767 |
| (0.474, −0.009, 0.019) | 0.2283 | 0.2122 | 2.6769 | 2.6768 |
| (0.484, 0.032, −0.047) | 0.2194 | 0.2092 | 2.6771 | 2.6771 |
| (0.432, 0.059, 0.038) | 0.2687 | 0.2426 | 2.6784 | 2.6784 |
| (−0.495, −0.012, 0.159) | 0.2103 | 0.2071 | 2.6767 | 2.6768 |
| (0.474, −0.009, 0.185) | 0.2297 | 0.2128 | 2.6768 | 2.6768 |
| (0.484, 0.032, 0.12) | 0.2199 | 0.2094 | 2.6771 | 2.6771 |
| (0.432, 0.059, 0.205) | 0.2700 | 0.2433 | 2.6784 | 2.6783 |
| (−0.495, −0.012, 0.326) | 0.2124 | 0.2090 | 2.6766 | 2.6766 |
| (0.474, −0.009, 0.352) | 0.2322 | 0.2148 | 2.6766 | 2.6766 |
| (0.484, 0.032, 0.286) | 0.2221 | 0.2109 | 2.6770 | 2.6769 |
| (0.432, 0.059, 0.371) | 0.2719 | 0.2449 | 2.6784 | 2.6782 |
| (−0.495, −0.012, 0.493) | 0.2139 | 0.2107 | 2.6765 | 2.6765 |
| (0.474, −0.009, −0.481) | 0.2334 | 0.2162 | 2.6766 | 2.6766 |
| (0.484, 0.032, 0.453) | 0.2241 | 0.2129 | 2.6768 | 2.6768 |
| (0.432, 0.059, −0.462) | 0.2726 | 0.2457 | 2.6784 | 2.6782 |

Over all the bands, weighted by how near each level is to its edge, the root mean square miss is 2.7 meV. The series doesn't overshoot the calculated edges.

### Valleys and band edges

A valley is a minimum of a band's distance from the gap. Minima with a barrier of under 15 meV between them count as one valley, which is placed at a point of symmetry if it holds one, and its depth is that of its lowest point. These lie within 0.3 eV of their edge. Copies are those that symmetry makes, less any that are joined in that way, and more copies or bands hold more carriers at the same energy. Each band here holds one electron to a cell, since the two spins are counted apart.

| Carriers | k | Depth (eV) | Copies | Bands |
| --- | --- | --- | --- | --- |
| holes | (0, 0, 0) | 0.000 | 1 | 1 |
| holes | (0, 0, 0) | 0.018 | 1 | 1 |
| holes | (0, 0, 0.5) | 0.223 | 1 | 1 |
| holes | (0, 0, 0.5) | 0.242 | 1 | 1 |
| electrons | (0.5, 0, 0.5) | 0.000 | 1 | 1 |
| electrons | (0.5, 0, 0.5) | 0.046 | 1 | 1 |
| electrons | (0.5, 0.5, 0.5) | 0.127 | 1 | 2 |

The highest valence band is 0.31 eV wide among the calculated points, and the lowest conduction band 0.06 eV.

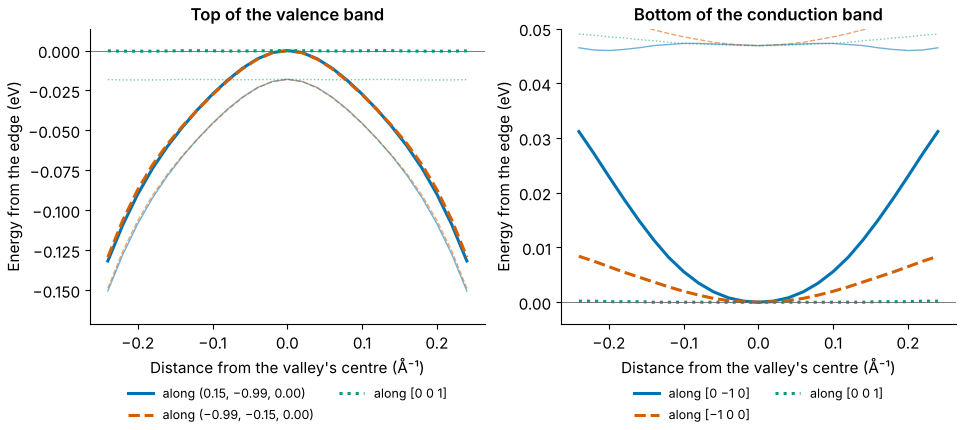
The interpolated bands of MnSnOF6 (S4) near each edge, in r²SCAN+U, along the three principal axes of that side's conductivity. Thick lines are the band at the edge, and thin ones any of the next three that come into view. The two panels have their own scales.

The band at the holes' edge, in eV from that edge, through k = (0, 0, 0):

| Distance (Å⁻¹) | Along (0.15, −0.99, 0.00) | Along (−0.99, −0.15, 0.00) | Along [0 0 1] |
| --- | --- | --- | --- |
| −0.24 | −0.1317 | −0.1293 | −0.0002 |
| −0.22 | −0.1091 | −0.1062 | −0.0004 |
| −0.20 | −0.0899 | −0.0871 | −0.0004 |
| −0.18 | −0.0736 | −0.0714 | −0.0004 |
| −0.16 | −0.0598 | −0.0584 | −0.0003 |
| −0.14 | −0.0478 | −0.0472 | −0.0001 |
| −0.12 | −0.0370 | −0.0370 | −0.0001 |
| −0.10 | −0.0273 | −0.0276 | −0.0002 |
| −0.08 | −0.0186 | −0.0190 | −0.0003 |
| −0.06 | −0.0111 | −0.0114 | −0.0003 |
| −0.04 | −0.0052 | −0.0054 | −0.0002 |
| −0.02 | −0.0013 | −0.0014 | −0.0001 |
| 0.00 | 0.0000 | 0.0000 | 0.0000 |
| 0.02 | −0.0013 | −0.0014 | −0.0001 |
| 0.04 | −0.0052 | −0.0054 | −0.0002 |
| 0.06 | −0.0111 | −0.0114 | −0.0003 |
| 0.08 | −0.0186 | −0.0190 | −0.0003 |
| 0.10 | −0.0273 | −0.0276 | −0.0002 |
| 0.12 | −0.0370 | −0.0370 | −0.0001 |
| 0.14 | −0.0478 | −0.0472 | −0.0001 |
| 0.16 | −0.0598 | −0.0584 | −0.0003 |
| 0.18 | −0.0736 | −0.0714 | −0.0004 |
| 0.20 | −0.0899 | −0.0871 | −0.0004 |
| 0.22 | −0.1091 | −0.1062 | −0.0004 |
| 0.24 | −0.1317 | −0.1293 | −0.0002 |

Its rise is its mean move away from the gap at ±0.04 Å⁻¹, and a parabola has m/mₑ = 3.81 eV Å² × k² over that rise. These masses are the fitted series' at this one point, and the next section's average over all the warm carriers.

| Along | Rise (meV) | Mass (mₑ) |
| --- | --- | --- |
| (0.15, −0.99, 0.00) | 5.20 | 1.2 |
| (−0.99, −0.15, 0.00) | 5.40 | 1.1 |
| [0 0 1] | 0.20 | flat |

The band at the electrons' edge, in eV from that edge, through k = (0.5, 0, 0.5):

| Distance (Å⁻¹) | Along [0 −1 0] | Along [−1 0 0] | Along [0 0 1] |
| --- | --- | --- | --- |
| −0.24 | 0.0312 | 0.0084 | 0.0002 |
| −0.22 | 0.0272 | 0.0075 | 0.0002 |
| −0.20 | 0.0230 | 0.0065 | 0.0001 |
| −0.18 | 0.0189 | 0.0055 | 0.0001 |
| −0.16 | 0.0150 | 0.0046 | 0.0001 |
| −0.14 | 0.0114 | 0.0037 | 0.0000 |
| −0.12 | 0.0082 | 0.0028 | 0.0000 |
| −0.10 | 0.0056 | 0.0020 | 0.0000 |
| −0.08 | 0.0035 | 0.0013 | 0.0000 |
| −0.06 | 0.0019 | 0.0007 | 0.0000 |
| −0.04 | 0.0008 | 0.0003 | 0.0000 |
| −0.02 | 0.0002 | 0.0001 | 0.0000 |
| 0.00 | 0.0000 | 0.0000 | 0.0000 |
| 0.02 | 0.0002 | 0.0001 | 0.0000 |
| 0.04 | 0.0008 | 0.0003 | 0.0000 |
| 0.06 | 0.0019 | 0.0007 | 0.0000 |
| 0.08 | 0.0035 | 0.0013 | 0.0000 |
| 0.10 | 0.0056 | 0.0020 | 0.0000 |
| 0.12 | 0.0082 | 0.0028 | 0.0000 |
| 0.14 | 0.0114 | 0.0037 | 0.0000 |
| 0.16 | 0.0150 | 0.0046 | 0.0001 |
| 0.18 | 0.0189 | 0.0055 | 0.0001 |
| 0.20 | 0.0230 | 0.0065 | 0.0001 |
| 0.22 | 0.0272 | 0.0075 | 0.0002 |
| 0.24 | 0.0312 | 0.0084 | 0.0002 |

Its rises and masses are found in the same way. A rise that is smaller than the fit's miss gives only a rough mass.

| Along | Rise (meV) | Mass (mₑ) |
| --- | --- | --- |
| [0 −1 0] | 0.80 | 7.6 |
| [−1 0 0] | 0.30 | 20 |
| [0 0 1] | 0.00 | flat |

### Effective masses

The mass that counts for conduction averages over every valley and band that the carriers occupy. With one time τ between collisions, σ = ne²τ/m, so the calculated σ/τ and n give the tensor 1/m without any knowledge of τ.

For holes at 300 K, BoltzTraP2 returned these densities and conductivities, with σ/τ in 10¹⁶ S/(m s):

| Fermi level into the band (eV) | Holes per cm³ | xx | xy | xz | yy | yz | zz |
| --- | --- | --- | --- | --- | --- | --- | --- |
| −0.240 | 1.37×10¹⁶ | 0.0224 | 0.0000 | 0.0000 | 0.0226 | 0.0000 | 0.0000 |
| −0.220 | 2.98×10¹⁶ | 0.0485 | −0.0001 | 0.0000 | 0.0490 | 0.0000 | 0.0000 |
| −0.200 | 6.46×10¹⁶ | 0.1052 | −0.0001 | 0.0000 | 0.1061 | 0.0000 | 0.0000 |
| −0.180 | 1.40×10¹⁷ | 0.2280 | −0.0003 | 0.0000 | 0.2299 | 0.0000 | 0.0000 |
| −0.160 | 3.03×10¹⁷ | 0.4939 | −0.0007 | 0.0000 | 0.4982 | 0.0000 | 0.0000 |
| −0.140 | 6.57×10¹⁷ | 1.0695 | −0.0015 | 0.0000 | 1.0788 | 0.0000 | 0.0000 |
| −0.120 | 1.42×10¹⁸ | 2.3133 | −0.0032 | 0.0000 | 2.3334 | 0.0000 | 0.0001 |
| −0.100 | 3.07×10¹⁸ | 4.9909 | −0.0068 | 0.0000 | 5.0348 | 0.0000 | 0.0002 |
| −0.080 | 6.59×10¹⁸ | 10.7108 | −0.0145 | 0.0000 | 10.8068 | 0.0000 | 0.0005 |
| −0.060 | 1.40×10¹⁹ | 22.7337 | −0.0305 | 0.0000 | 22.9453 | 0.0000 | 0.0010 |
| −0.040 | 2.93×10¹⁹ | 47.2073 | −0.0620 | 0.0000 | 47.6781 | 0.0000 | 0.0019 |
| −0.020 | 5.89×10¹⁹ | 94.1954 | −0.1193 | 0.0000 | 95.2443 | 0.0000 | 0.0037 |

Between those rows, the 1.0×10¹⁷ holes per cm³ of a net doping of 10¹⁷ have this σ/τ, in the same unit:

```
    0.1629    -0.0002     0.0000
   -0.0002     0.1643     0.0000
    0.0000     0.0000     0.0000
```

Dividing by ne²/mₑ = 0.2818, also in that unit, gives 1/m in 1/mₑ:

```
    0.578    -0.001     0.000
   -0.001     0.583     0.000
    0.000     0.000     0.000
```

Its principal masses are 1.7 along (−0.15, 0.99, 0.00), 1.7 along (0.99, 0.15, 0.00) and over 30 along [0 0 1]. The conductivity mass of grains side by side is their harmonic mean, 2.58 mₑ. The Fermi level lies 0.189 eV from the edge, inside the gap, where one parabolic band of free electrons would hold 1.70×10¹⁶ per cm³. The density-of-states mass is therefore (1.00×10¹⁷/1.70×10¹⁶)^(2/3) = 3.26 mₑ.

With four different tenths of the k-points left out of the fit, though never the two at the edges, the conductivity mass is 2.618, 2.582, 2.577 and 2.596. Its largest change, 0.034 mₑ, is taken as the error from the sampling.

For electrons at 300 K, BoltzTraP2 returned these densities and conductivities, with σ/τ in 10¹⁶ S/(m s):

| Fermi level into the band (eV) | Electrons per cm³ | xx | xy | xz | yy | yz | zz |
| --- | --- | --- | --- | --- | --- | --- | --- |
| −0.296 | 1.08×10¹⁶ | 0.0001 | 0.0000 | 0.0000 | 0.0020 | 0.0000 | 0.0000 |
| −0.276 | 2.34×10¹⁶ | 0.0003 | 0.0000 | 0.0000 | 0.0042 | 0.0000 | 0.0000 |
| −0.256 | 5.07×10¹⁶ | 0.0007 | 0.0000 | 0.0000 | 0.0092 | 0.0000 | 0.0000 |
| −0.236 | 1.10×10¹⁷ | 0.0015 | 0.0000 | 0.0000 | 0.0199 | 0.0000 | 0.0000 |
| −0.216 | 2.38×10¹⁷ | 0.0032 | −0.0001 | 0.0000 | 0.0431 | 0.0000 | 0.0000 |
| −0.196 | 5.16×10¹⁷ | 0.0070 | −0.0001 | 0.0000 | 0.0935 | 0.0000 | 0.0001 |
| −0.176 | 1.12×10¹⁸ | 0.0151 | −0.0002 | 0.0000 | 0.2025 | 0.0000 | 0.0002 |
| −0.156 | 2.42×10¹⁸ | 0.0328 | −0.0005 | 0.0000 | 0.4385 | 0.0000 | 0.0004 |
| −0.136 | 5.25×10¹⁸ | 0.0708 | −0.0011 | 0.0000 | 0.9482 | 0.0000 | 0.0008 |
| −0.116 | 1.13×10¹⁹ | 0.1526 | −0.0024 | 0.0000 | 2.0451 | 0.0000 | 0.0017 |
| −0.096 | 2.44×10¹⁹ | 0.3266 | −0.0052 | 0.0000 | 4.3851 | 0.0000 | 0.0037 |
| −0.076 | 5.23×10¹⁹ | 0.6888 | −0.0107 | 0.0000 | 9.2871 | 0.0000 | 0.0080 |

Between those rows, the 1.0×10¹⁷ electrons per cm³ of a net doping of 10¹⁷ have this σ/τ, in the same unit:

```
    0.001354    -0.000022     0.000000
   -0.000022     0.018104     0.000000
    0.000000     0.000000     0.000015
```

Dividing by ne²/mₑ = 0.2818, also in that unit, gives 1/m in 1/mₑ:

```
    0.00480    -0.00008     0.00000
   -0.00008     0.06425     0.00000
    0.00000     0.00000     0.00005
```

Its principal masses are 16 along [0 1 0], over 30 along [1 0 0] and over 30 along [0 0 1]. The conductivity mass of grains side by side is their harmonic mean, 43.4 mₑ, which says only that the band is flat and its carriers are localised. The Fermi level lies 0.239 eV from the edge, inside the gap, where one parabolic band of free electrons would hold 2.44×10¹⁵ per cm³. The density-of-states mass is therefore (1.00×10¹⁷/2.44×10¹⁵)^(2/3) = 11.9 mₑ.

With four different tenths of the k-points left out of the fit, though never the two at the edges, the conductivity mass is 43.45, 43.43, 43.46 and 43.43. Its largest change, 0.044 mₑ, is taken as the error from the sampling. BoltzTraP2's four fits and sums, for both carriers, took 10 s on 4 CPUs (AMD EPYC).

Hotter carriers reach further from the edge, where a band is no longer a parabola and other valleys begin:

| Carriers | T (K) | Lightest | Middle | Heaviest | Conductivity mass | Density-of-states mass |
| --- | --- | --- | --- | --- | --- | --- |
| holes | 300 | 1.71 | 1.73 | over 30 | 2.58 | 3.26 |
| holes | 600 | 1.93 | 1.95 | over 30 | 2.91 | 3.14 |
| holes | 900 | 2.41 | 2.49 | over 30 | 3.67 | 3.25 |
| electrons | 300 | 15.6 | over 30 | over 30 | over 30 | 11.9 |
| electrons | 600 | over 30 | over 30 | over 30 | over 30 | 9.37 |
| electrons | 900 | over 30 | over 30 | over 30 | over 30 | 7.79 |

### The undoped crystal

A band holds carriers as N = 2(m kT/2πħ²)^(3/2) levels at its edge would, with m the density-of-states mass above. Heat then excites nᵢ = √(N_c N_v) exp(−E_g/2kT) of each kind. The gap is 2.156 eV, as these bands have it, and is kept at its value for atoms at rest.

| T (K) | N_c (per cm³) | N_v (per cm³) | E_g/2kT | nᵢ (per cm³) | Fermi level above the valence top (eV) |
| --- | --- | --- | --- | --- | --- |
| 300 | 1.03×10²¹ | 1.48×10²⁰ | 41.71 | 301 | 1.053 |
| 600 | 2.04×10²¹ | 3.95×10²⁰ | 20.85 | 7.87×10¹¹ | 1.036 |
| 900 | 2.83×10²¹ | 7.66×10²⁰ | 13.90 | 1.35×10¹⁵ | 1.027 |

### The Hall effect

With one kind of carrier alone, a Hall measurement gives n/r in place of the carriers' density n. With one time between collisions, the factor r is 1 for a single parabolic band, and departs from it where bands are warped or where light and heavy carriers conduct together. The sums were taken on a mesh of 63×63×63. For each carrier, S is the sum of v²(−∂f/∂E) along an axis, in 1/mₑ, and A is that of the slopes times the band's curvature in the plane of two axes, in 1/mₑ². For a field along axis 3, r₃ = A₁₂/(S₁S₂), and likewise for the others. None is given where the carriers would have to move along an axis with a mass over 3, since they would hop. A time that changes with energy would raise r. The fit and these sums took 10 s on 16 CPUs (AMD EPYC).

For holes, axes 1, 2 and 3 lie along (0.14, −0.99, 0.00), (−0.99, −0.14, 0.00) and [0 0 1].

| T (K) | Per cm³ | S₁ | S₂ | S₃ | A₂₃ | A₁₃ | A₁₂ | r₃ |
| --- | --- | --- | --- | --- | --- | --- | --- | --- |
| 300 | 10¹⁷ | 0.5834 | 0.5780 | 2.502×10⁻⁵ | 1.355×10⁻⁵ | 1.408×10⁻⁵ | 0.3392 | 1.01 |
| 300 | 10¹⁹ | 0.5817 | 0.5760 | 2.438×10⁻⁵ | 1.261×10⁻⁵ | 1.317×10⁻⁵ | 0.3368 | 1.01 |
| 300 | 10²⁰ | 0.5681 | 0.5609 | 2.102×10⁻⁵ | 6.928×10⁻⁶ | 7.558×10⁻⁶ | 0.3181 | 1.00 |
| 600 | 10¹⁷ | 0.5131 | 0.5178 | 9.018×10⁻⁵ | 1.650×10⁻⁵ | 3.797×10⁻⁶ | 0.2641 | 0.99 |
| 600 | 10¹⁹ | 0.5125 | 0.5172 | 9.079×10⁻⁵ | 1.653×10⁻⁵ | 3.702×10⁻⁶ | 0.2634 | 0.99 |
| 600 | 10²⁰ | 0.5066 | 0.5123 | 9.675×10⁻⁵ | 1.699×10⁻⁵ | 2.976×10⁻⁶ | 0.2573 | 0.99 |
| 900 | 10¹⁷ | 0.4022 | 0.4151 | 1.710×10⁻⁴ | 2.088×10⁻⁵ | −6.499×10⁻⁶ | 0.1854 | 1.11 |
| 900 | 10¹⁹ | 0.4015 | 0.4145 | 1.716×10⁻⁴ | 2.092×10⁻⁵ | −6.557×10⁻⁶ | 0.1849 | 1.11 |
| 900 | 10²⁰ | 0.3955 | 0.4090 | 1.766×10⁻⁴ | 2.134×10⁻⁵ | −7.071×10⁻⁶ | 0.1804 | 1.12 |

### Limits

A mass's error bar is its largest change when a tenth of the k-points is left out of the fit. That covers the sampling alone, and not the functional or the model. Along [0 0 1] the holes' mass is over 3, so their motion that way would be by hopping, and band transport's values along it aren't to be believed. Any open shell's filling is the one in which the run settled, and wasn't compared with others. No Boltzmann mobility is given. Moments that heat has disordered would scatter the carriers and change their bands, which this calculation leaves out. Whether the crystal can be doped is a question for its defects.

## Thermoelectric transport in MnSnOF6 (S4)

The bands are VASP's, in r²SCAN, with a Hubbard U where the polymorph has one.

The values are those of state S4, which stands for the polymorph. The bands, and any rates of scattering, are those of the calculation of the carriers.

### From the bands alone

The Seebeck coefficient S is the mean entropy that a carrier takes with it, over its charge. It depends on how the time between collisions changes with energy, and not on its size, so with few carriers, all of one kind, the bands nearly settle it. Rigid bands are filled to each doping. Two simple models show how much it hangs on the scattering: one time for all carriers, and a rate in proportion to the density of states, as sound waves give. σ/τ is the conductivity for each second of that one time. A mean S is tr(σS)/tr σ, in which each direction counts by its conductivity, so off-diagonal terms can put it outside the three entries shown. The second model's rate can turn the sign of S, which is that model's doing and no prediction. Where heat excites about as many carriers as the doping gives, electrons and holes cancel in S, which then hangs on the gap and on the ratio of their times.

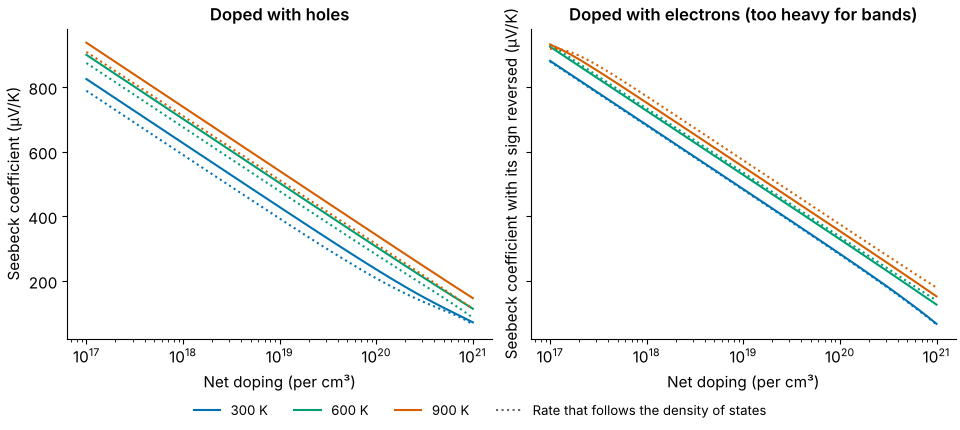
The Seebeck coefficient of MnSnOF6 (S4) from its bands alone, for grains side by side. Solid lines give every carrier the same time between collisions, and dotted ones a rate of scattering in proportion to the density of states. Where the carriers are too heavy for bands, the values are only formal.

With holes, BoltzTraP2's sums give the following, with S in μV/K:

| T (K) | Net doping per cm³ | Fermi level into the band (eV) | S xx | S yy | S zz | Mean S | Mean S in the second model | σ/τ (S/(m s)) |
| --- | --- | --- | --- | --- | --- | --- | --- | --- |
| 300 | 10¹⁷ | −0.189 | +825 | +825 | +841 | +825 | +789 | 1.09×10¹⁵ |
| 300 | 3×10¹⁷ | −0.160 | +730 | +731 | +746 | +731 | +694 | 3.27×10¹⁵ |
| 300 | 10¹⁸ | −0.129 | +627 | +627 | +643 | +627 | +591 | 1.09×10¹⁶ |
| 300 | 3×10¹⁸ | −0.101 | +532 | +532 | +550 | +532 | +496 | 3.27×10¹⁶ |
| 300 | 10¹⁹ | −0.069 | +429 | +429 | +451 | +429 | +394 | 1.09×10¹⁷ |
| 300 | 3×10¹⁹ | −0.039 | +336 | +336 | +370 | +336 | +302 | 3.24×10¹⁷ |
| 300 | 10²⁰ | −0.004 | +236 | +236 | +310 | +236 | +209 | 1.06×10¹⁸ |
| 300 | 3×10²⁰ | +0.038 | +153 | +151 | +300 | +152 | +137 | 3.07×10¹⁸ |
| 300 | 10²¹ | +0.118 | +75 | +70 | +339 | +72 | +66 | 1.03×10¹⁹ |
| 600 | 10¹⁷ | −0.428 | +902 | +898 | +1119 | +900 | +875 | 9.68×10¹⁴ |
| 600 | 3×10¹⁷ | −0.371 | +808 | +803 | +1025 | +805 | +780 | 2.90×10¹⁵ |
| 600 | 10¹⁸ | −0.309 | +704 | +699 | +921 | +702 | +676 | 9.68×10¹⁵ |
| 600 | 3×10¹⁸ | −0.252 | +609 | +605 | +826 | +607 | +582 | 2.90×10¹⁶ |
| 600 | 10¹⁹ | −0.190 | +506 | +501 | +722 | +503 | +478 | 9.67×10¹⁶ |
| 600 | 3×10¹⁹ | −0.132 | +411 | +407 | +628 | +409 | +384 | 2.89×10¹⁷ |
| 600 | 10²⁰ | −0.066 | +308 | +304 | +523 | +306 | +282 | 9.57×10¹⁷ |
| 600 | 3×10²⁰ | 0.000 | +216 | +211 | +422 | +213 | +190 | 2.81×10¹⁸ |
| 600 | 10²¹ | +0.095 | +117 | +111 | +284 | +114 | +87 | 8.55×10¹⁸ |
| 900 | 10¹⁷ | −0.694 | +940 | +935 | +1089 | +938 | +909 | 7.68×10¹⁴ |
| 900 | 3×10¹⁷ | −0.608 | +845 | +840 | +995 | +843 | +815 | 2.30×10¹⁵ |
| 900 | 10¹⁸ | −0.515 | +742 | +737 | +891 | +739 | +711 | 7.68×10¹⁵ |
| 900 | 3×10¹⁸ | −0.430 | +647 | +642 | +796 | +645 | +616 | 2.30×10¹⁶ |
| 900 | 10¹⁹ | −0.336 | +543 | +538 | +692 | +541 | +512 | 7.67×10¹⁶ |
| 900 | 3×10¹⁹ | −0.250 | +449 | +444 | +597 | +446 | +418 | 2.29×10¹⁷ |
| 900 | 10²⁰ | −0.154 | +345 | +340 | +492 | +343 | +314 | 7.56×10¹⁷ |
| 900 | 3×10²⁰ | −0.063 | +251 | +246 | +392 | +249 | +220 | 2.20×10¹⁸ |
| 900 | 10²¹ | +0.052 | +150 | +144 | +271 | +147 | +114 | 6.48×10¹⁸ |

With four different tenths of the k-points left out of the fit, the mean S at 300 K and 10¹⁹ holes per cm³ is +431.5, +429.3, +429.2 and +430.4.

With electrons, which are too heavy for band transport, so that these are formal values, BoltzTraP2's sums give the following, with S in μV/K:

| T (K) | Net doping per cm³ | Fermi level into the band (eV) | S xx | S yy | S zz | Mean S | Mean S in the second model | σ/τ (S/(m s)) |
| --- | --- | --- | --- | --- | --- | --- | --- | --- |
| 300 | 10¹⁷ | −0.239 | −873 | −882 | −964 | −882 | −879 | 6.49×10¹³ |
| 300 | 3×10¹⁷ | −0.210 | −778 | −787 | −869 | −787 | −785 | 1.95×10¹⁴ |
| 300 | 10¹⁸ | −0.179 | −674 | −684 | −765 | −683 | −681 | 6.49×10¹⁴ |
| 300 | 3×10¹⁸ | −0.151 | −580 | −589 | −671 | −588 | −586 | 1.95×10¹⁵ |
| 300 | 10¹⁹ | −0.120 | −476 | −485 | −567 | −485 | −482 | 6.47×10¹⁵ |
| 300 | 3×10¹⁹ | −0.091 | −381 | −390 | −472 | −389 | −387 | 1.92×10¹⁶ |
| 300 | 10²⁰ | −0.059 | −277 | −285 | −367 | −284 | −282 | 6.24×10¹⁶ |
| 300 | 3×10²⁰ | −0.028 | −181 | −186 | −268 | −186 | −183 | 1.72×10¹⁷ |
| 300 | 10²¹ | +0.011 | −71 | −68 | −149 | −68 | −66 | 4.10×10¹⁷ |
| 600 | 10¹⁷ | −0.513 | −910 | −926 | −972 | −925 | −933 | 3.01×10¹³ |
| 600 | 3×10¹⁷ | −0.456 | −816 | −832 | −877 | −831 | −838 | 9.03×10¹³ |
| 600 | 10¹⁸ | −0.394 | −712 | −728 | −773 | −727 | −734 | 3.01×10¹⁴ |
| 600 | 3×10¹⁸ | −0.337 | −617 | −633 | −679 | −632 | −640 | 9.03×10¹⁴ |
| 600 | 10¹⁹ | −0.275 | −513 | −529 | −575 | −528 | −536 | 3.00×10¹⁵ |
| 600 | 3×10¹⁹ | −0.218 | −418 | −435 | −480 | −434 | −441 | 8.96×10¹⁵ |
| 600 | 10²⁰ | −0.154 | −314 | −330 | −375 | −329 | −337 | 2.93×10¹⁶ |
| 600 | 3×10²⁰ | −0.095 | −217 | −235 | −278 | −234 | −242 | 8.28×10¹⁶ |
| 600 | 10²¹ | −0.023 | −104 | −129 | −167 | −127 | −140 | 2.24×10¹⁷ |
| 900 | 10¹⁷ | −0.795 | −781 | −942 | −1063 | −932 | −919 | 2.01×10¹³ |
| 900 | 3×10¹⁷ | −0.710 | −818 | −856 | −971 | −854 | −870 | 5.98×10¹³ |
| 900 | 10¹⁸ | −0.617 | −730 | −753 | −867 | −752 | −772 | 1.99×10¹⁴ |
| 900 | 3×10¹⁸ | −0.531 | −637 | −658 | −773 | −657 | −677 | 5.98×10¹⁴ |
| 900 | 10¹⁹ | −0.438 | −533 | −555 | −669 | −553 | −574 | 1.99×10¹⁵ |
| 900 | 3×10¹⁹ | −0.352 | −438 | −460 | −575 | −459 | −479 | 5.94×10¹⁵ |
| 900 | 10²⁰ | −0.258 | −334 | −356 | −472 | −355 | −376 | 1.95×10¹⁶ |
| 900 | 3×10²⁰ | −0.170 | −237 | −260 | −380 | −259 | −281 | 5.62×10¹⁶ |
| 900 | 10²¹ | −0.065 | −126 | −154 | −289 | −153 | −180 | 1.62×10¹⁷ |

With four different tenths of the k-points left out of the fit, the mean S at 300 K and 10¹⁹ electrons per cm³ is −484.4, −484.4, −484.5 and −484.4.

### Limits

The error bar on a Seebeck coefficient from the bands alone is its largest change when a tenth of the k-points is left out of the fit. That covers the sampling alone, and not the functional or the model. Along [0 0 1] the holes' mass is over 3, so their motion that way would be by hopping, and band transport's values along it aren't to be believed. U − J is 1.7 eV on Mn d, as fixed by matching HSE06's moment in this compound. The moments were started opposed, as in the lowest of the calculated orders that fit this cell, and the cell ended with 4.0 μB. That state is kept at every temperature. That parts the two spins' edges by 18 meV for holes and 694 meV for electrons. Once heat disorders the moments both spins would count alike, which can double a band's effective density of states and add up to (k/e) ln 2 to the size of its Seebeck coefficient. Any open shell's filling is the one in which the run settled, and wasn't compared with others. No power factor is given. Moments that heat has disordered would scatter the carriers and change their bands, which this calculation leaves out. The electrons are so heavy that they may hop, and the Seebeck coefficient of a band then doesn't apply. The bands are taken as rigid, and as they are at 0 K. Whether the crystal can be doped so far, or survives these temperatures, isn't decided here.

## Molecular dynamics of MnSnOF6, polymorph S4

Classical molecular dynamics in a learned interatomic potential, by velocity Verlet with stochastic rescaling of the velocities and of the cell, which sample the constant-temperature, constant-pressure ensemble. It asks whether the structure survives heat, where it melts, and how its atoms move. The nuclei are classical, which overstates the heat capacity and the expansion of light or stiffly bound atoms near room temperature, and understates their motion. The potential has no explicit electrons or spins. The runs last tens of picoseconds in small boxes, so surviving them shows that nothing happens quickly, and says nothing of slow decomposition.

### The box

Relaxed again in the learned potential, the cell has 36 atoms, with a = 8.063, b = 8.072 and c = 8.117 Å, α = 90.0°, β = 90.0° and γ = 90.0°. Its volume is 14.673 Å³ per atom, 0.3% more than in r²SCAN+rVV10. This is the smallest cell with its shortest edges, and all directions below refer to it.

| Atom | Element | x | y | z |
| --- | --- | --- | --- | --- |
| 1 | O | 0.0744 | 0.5000 | 0.0000 |
| 2 | O | 0.0000 | 0.9257 | 0.0000 |
| 3 | O | 0.9256 | 0.5000 | 0.0000 |
| 4 | O | 0.0000 | 0.0743 | 0.0000 |
| 5 | F | 0.2808 | 0.2462 | 0.9844 |
| 6 | F | 0.9847 | 0.2813 | 0.2510 |
| 7 | F | 0.5041 | 0.2166 | 0.2719 |
| 8 | F | 0.2411 | 0.2513 | 0.5038 |
| 9 | F | 0.7113 | 0.5100 | 0.7431 |
| 10 | F | 0.2241 | 0.9908 | 0.2554 |
| 11 | F | 0.7113 | 0.4900 | 0.2569 |
| 12 | F | 0.2241 | 0.0092 | 0.7446 |
| 13 | F | 0.5041 | 0.7834 | 0.7281 |
| 14 | F | 0.7589 | 0.2513 | 0.4962 |
| 15 | F | 0.7192 | 0.2462 | 0.0156 |
| 16 | F | 0.9847 | 0.7187 | 0.7490 |
| 17 | F | 0.4959 | 0.7834 | 0.2719 |
| 18 | F | 0.0153 | 0.7187 | 0.2510 |
| 19 | F | 0.2808 | 0.7538 | 0.0156 |
| 20 | F | 0.7759 | 0.9908 | 0.7446 |
| 21 | F | 0.2887 | 0.5100 | 0.2569 |
| 22 | F | 0.2411 | 0.7487 | 0.4962 |
| 23 | F | 0.7589 | 0.7487 | 0.5038 |
| 24 | F | 0.7759 | 0.0092 | 0.2554 |
| 25 | F | 0.0153 | 0.2813 | 0.7490 |
| 26 | F | 0.4959 | 0.2166 | 0.7281 |
| 27 | F | 0.2887 | 0.4900 | 0.7431 |
| 28 | F | 0.7192 | 0.7538 | 0.9844 |
| 29 | Mn | 0.2479 | 0.2513 | 0.2460 |
| 30 | Mn | 0.7521 | 0.2513 | 0.7540 |
| 31 | Mn | 0.7521 | 0.7487 | 0.2460 |
| 32 | Mn | 0.2479 | 0.7487 | 0.7540 |
| 33 | Sn | 0.7430 | 0.2495 | 0.2567 |
| 34 | Sn | 0.7430 | 0.7505 | 0.7433 |
| 35 | Sn | 0.2570 | 0.2495 | 0.7433 |
| 36 | Sn | 0.2570 | 0.7505 | 0.2567 |

It was repeated 2×2×2 times, which gives 288 atoms and a box 16.1 Å wide at its narrowest. The time step was 2 fs, set by the lightest atom.

### Heating until it flows

Three independent runs began at 100 K and were heated at 20 K/ps at zero pressure, with the cell free to change size and shape. The first run's table has every element. Each row is a mean over 2 ps. An element's order is the projection of its 20 strongest Bragg amplitudes on those of the crystal at rest, Re Σ F(hkl) F₀(hkl)* / Σ |F₀(hkl)|². Vibration lowers it gently, and melting takes it to 0. Its move is the mean squared shift, in Å², of its atoms' mean positions since two rows before. The order counts as lost from where its mean over the atoms stays under 0.25, which sliding layers or turning groups can bring about too. The box flows from where every element's move stays over 1.5 Å².

| T (K) | Enthalpy (meV/atom) | V (Å³/atom) | O order | F order | Mn order | Sn order | Mean order | O move | F move | Mn move | Sn move |
| --- | --- | --- | --- | --- | --- | --- | --- | --- | --- | --- | --- |
| 120 | 0.0 | 14.691 | 0.99 | 0.97 | 0.99 | 0.99 | 0.98 | 0.00 | 0.00 | 0.00 | 0.00 |
| 160 | 9.9 | 14.740 | 0.99 | 0.97 | 0.99 | 0.99 | 0.98 | 0.00 | 0.00 | 0.00 | 0.00 |
| 200 | 20.4 | 14.800 | 0.98 | 0.98 | 0.99 | 0.99 | 0.98 | 0.00 | 0.00 | 0.00 | 0.00 |
| 240 | 31.2 | 14.870 | 0.97 | 0.98 | 0.99 | 0.99 | 0.98 | 0.01 | 0.00 | 0.00 | 0.00 |
| 280 | 43.2 | 14.996 | 0.94 | 0.99 | 0.99 | 0.99 | 0.98 | 0.23 | 0.03 | 0.00 | 0.00 |
| 320 | 53.0 | 14.985 | 0.93 | 0.98 | 0.99 | 0.99 | 0.97 | 0.42 | 0.02 | 0.00 | 0.00 |
| 360 | 64.4 | 15.012 | 0.92 | 0.96 | 0.98 | 0.98 | 0.96 | 0.23 | 0.00 | 0.00 | 0.00 |
| 400 | 75.2 | 14.962 | 0.93 | 0.94 | 0.98 | 0.98 | 0.95 | 0.15 | 0.01 | 0.00 | 0.00 |
| 440 | 89.6 | 14.923 | 0.92 | 0.92 | 0.97 | 0.98 | 0.93 | 0.15 | 0.00 | 0.00 | 0.00 |
| 480 | 94.0 | 14.976 | 0.91 | 0.92 | 0.97 | 0.98 | 0.93 | 0.13 | 0.00 | 0.00 | 0.00 |
| 520 | 104.4 | 14.994 | 0.91 | 0.91 | 0.97 | 0.98 | 0.93 | 0.13 | 0.00 | 0.00 | 0.00 |
| 560 | 117.6 | 15.045 | 0.91 | 0.91 | 0.97 | 0.98 | 0.92 | 0.16 | 0.00 | 0.00 | 0.00 |
| 600 | 132.6 | 15.149 | 0.91 | 0.89 | 0.97 | 0.97 | 0.91 | 0.13 | 0.00 | 0.00 | 0.00 |
| 640 | 135.3 | 15.086 | 0.91 | 0.88 | 0.96 | 0.97 | 0.90 | 0.10 | 0.00 | 0.00 | 0.00 |
| 680 | 145.2 | 14.991 | 0.90 | 0.85 | 0.96 | 0.96 | 0.88 | 0.12 | 0.00 | 0.00 | 0.00 |
| 720 | 157.5 | 15.008 | 0.90 | 0.85 | 0.96 | 0.96 | 0.88 | 0.10 | 0.00 | 0.00 | 0.00 |
| 760 | 162.1 | 14.958 | 0.90 | 0.83 | 0.95 | 0.95 | 0.86 | 0.10 | 0.00 | 0.00 | 0.00 |
| 800 | 181.9 | 15.050 | 0.89 | 0.79 | 0.94 | 0.95 | 0.84 | 0.08 | 0.01 | 0.00 | 0.00 |
| 840 | 188.3 | 15.106 | 0.88 | 0.80 | 0.94 | 0.95 | 0.84 | 0.12 | 0.01 | 0.00 | 0.00 |
| 880 | 201.1 | 15.191 | 0.87 | 0.80 | 0.94 | 0.95 | 0.84 | 0.11 | 0.00 | 0.00 | 0.00 |
| 920 | 214.2 | 15.164 | 0.88 | 0.79 | 0.93 | 0.94 | 0.83 | 0.11 | 0.00 | 0.00 | 0.00 |
| 960 | 222.6 | 15.169 | 0.87 | 0.79 | 0.94 | 0.95 | 0.83 | 0.07 | 0.00 | 0.00 | 0.00 |
| 1000 | 230.7 | 15.174 | 0.87 | 0.78 | 0.93 | 0.95 | 0.82 | 0.09 | 0.01 | 0.00 | 0.00 |
| 1040 | 243.1 | 15.164 | 0.88 | 0.75 | 0.94 | 0.95 | 0.81 | 0.07 | 0.01 | 0.00 | 0.00 |
| 1080 | 252.8 | 15.135 | 0.87 | 0.74 | 0.93 | 0.94 | 0.80 | 0.07 | 0.01 | 0.00 | 0.00 |
| 1120 | 275.9 | 15.285 | 0.86 | 0.71 | 0.93 | 0.94 | 0.78 | 0.06 | 0.01 | 0.00 | 0.00 |
| 1160 | 271.6 | 15.253 | 0.86 | 0.74 | 0.93 | 0.94 | 0.80 | 0.06 | 0.01 | 0.00 | 0.00 |
| 1200 | 278.6 | 15.015 | 0.85 | 0.72 | 0.94 | 0.95 | 0.79 | 0.10 | 0.01 | 0.00 | 0.00 |
| 1240 | 290.3 | 15.311 | 0.86 | 0.73 | 0.93 | 0.94 | 0.79 | 0.07 | 0.01 | 0.00 | 0.00 |
| 1280 | 295.7 | 15.105 | 0.86 | 0.71 | 0.93 | 0.94 | 0.78 | 0.10 | 0.01 | 0.00 | 0.00 |
| 1320 | 321.2 | 15.330 | 0.83 | 0.68 | 0.90 | 0.93 | 0.75 | 0.10 | 0.01 | 0.00 | 0.00 |
| 1360 | 338.7 | 15.495 | 0.83 | 0.67 | 0.91 | 0.92 | 0.74 | 0.07 | 0.01 | 0.01 | 0.00 |
| 1400 | 343.0 | 15.425 | 0.85 | 0.66 | 0.91 | 0.92 | 0.74 | 0.09 | 0.01 | 0.00 | 0.00 |
| 1440 | 348.5 | 15.282 | 0.83 | 0.66 | 0.90 | 0.92 | 0.73 | 0.07 | 0.01 | 0.01 | 0.00 |
| 1480 | 364.7 | 15.375 | 0.78 | 0.60 | 0.87 | 0.89 | 0.68 | 0.15 | 0.04 | 0.02 | 0.02 |
| 1520 | 370.6 | 15.409 | 0.81 | 0.62 | 0.89 | 0.91 | 0.70 | 0.11 | 0.01 | 0.01 | 0.01 |
| 1560 | 402.4 | 15.511 | 0.81 | 0.59 | 0.88 | 0.91 | 0.68 | 0.17 | 0.05 | 0.03 | 0.02 |
| 1600 | 429.6 | 15.946 | 0.57 | 0.45 | 0.76 | 0.80 | 0.53 | 1.67 | 0.31 | 0.14 | 0.10 |
| 1640 | 439.2 | 16.220 | 0.17 | 0.24 | 0.51 | 0.56 | 0.30 | 11.91 | 2.24 | 0.77 | 0.80 |
| 1680 | 442.8 | 16.494 | 0.10 | 0.19 | 0.44 | 0.48 | 0.24 | 25.90 | 2.85 | 0.89 | 0.80 |
| 1720 | 470.6 | 16.740 | 0.06 | 0.12 | 0.32 | 0.36 | 0.16 | 24.79 | 3.83 | 1.49 | 1.06 |
| 1760 | 505.6 | 17.259 | 0.01 | 0.06 | 0.22 | 0.27 | 0.10 | 19.31 | 5.22 | 1.98 | 2.10 |
| 1800 | 554.3 | 18.308 | 0.01 | 0.01 | 0.04 | 0.09 | 0.02 | 22.57 | 7.38 | 5.82 | 3.45 |
| 1840 | 568.6 | 19.468 | 0.00 | 0.00 | 0.01 | 0.04 | 0.00 | 28.37 | 11.49 | 10.34 | 7.03 |
| 1880 | 600.9 | 20.478 | 0.01 | -0.01 | -0.01 | 0.03 | 0.00 | 35.02 | 13.96 | 14.14 | 9.30 |
| 1920 | 630.3 | 21.589 | 0.04 | 0.00 | 0.06 | 0.00 | 0.01 | 50.30 | 15.34 | 16.47 | 10.40 |
| 1960 | 638.6 | 23.329 | 0.03 | 0.01 | 0.02 | -0.01 | 0.01 | 65.66 | 19.32 | 15.18 | 14.01 |

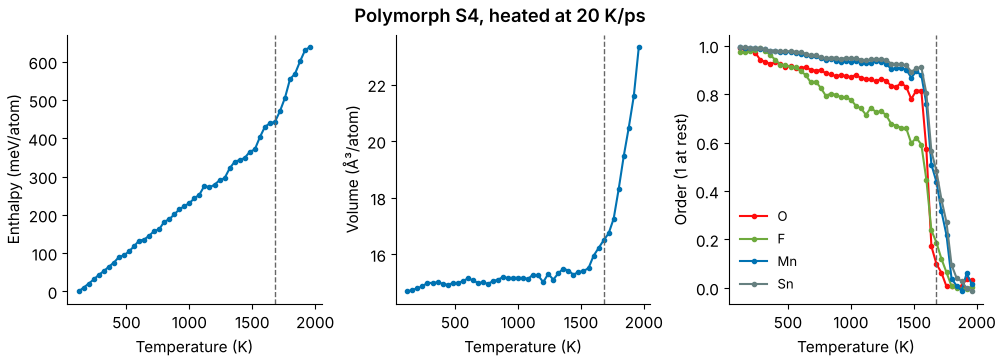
The enthalpy (from the first point), volume and each element's order as polymorph S4 is heated at 20 K/ps in the learned potential. The dashed line, at 1680 K, is where the order's mean over the atoms falls under 0.25 for good.

Heated at 20 K/ps, the crystal lost its order at about 1680 K, and all its atoms flowed from about 1760 K. A perfect crystal with no surface superheats at this rate, so it would melt below where it flowed.

Another run, with the order's mean over the atoms, and the least move among the elements:

| T (K) | Enthalpy (meV/atom) | V (Å³/atom) | Mean order | Move |
| --- | --- | --- | --- | --- |
| 120 | 0.0 | 14.719 | 0.98 | 0.00 |
| 160 | 9.9 | 14.708 | 0.98 | 0.00 |
| 200 | 21.9 | 14.835 | 0.98 | 0.00 |
| 240 | 29.9 | 14.796 | 0.97 | 0.00 |
| 280 | 39.6 | 14.894 | 0.98 | 0.00 |
| 320 | 51.5 | 14.932 | 0.97 | 0.00 |
| 360 | 61.6 | 14.961 | 0.96 | 0.00 |
| 400 | 76.2 | 14.995 | 0.95 | 0.00 |
| 440 | 86.1 | 14.979 | 0.95 | 0.00 |
| 480 | 95.7 | 14.996 | 0.93 | 0.00 |
| 520 | 106.9 | 14.980 | 0.93 | 0.00 |
| 560 | 121.5 | 15.058 | 0.91 | 0.00 |
| 600 | 125.7 | 14.932 | 0.90 | 0.00 |
| 640 | 136.7 | 15.089 | 0.91 | 0.00 |
| 680 | 147.1 | 15.105 | 0.89 | 0.00 |
| 720 | 163.0 | 14.986 | 0.88 | 0.00 |
| 760 | 169.5 | 15.059 | 0.87 | 0.00 |
| 800 | 181.2 | 14.975 | 0.86 | 0.00 |
| 840 | 180.1 | 15.054 | 0.86 | 0.00 |
| 880 | 200.5 | 14.985 | 0.84 | 0.00 |
| 920 | 201.6 | 15.063 | 0.83 | 0.00 |
| 960 | 222.3 | 15.146 | 0.83 | 0.00 |
| 1000 | 223.2 | 15.182 | 0.83 | 0.00 |
| 1040 | 238.1 | 15.092 | 0.82 | 0.00 |
| 1080 | 259.7 | 15.163 | 0.79 | 0.00 |
| 1120 | 266.0 | 15.195 | 0.81 | 0.00 |
| 1160 | 278.0 | 15.292 | 0.80 | 0.00 |
| 1200 | 290.0 | 15.125 | 0.78 | 0.00 |
| 1240 | 296.7 | 15.264 | 0.77 | 0.00 |
| 1280 | 315.5 | 15.323 | 0.75 | 0.00 |
| 1320 | 308.5 | 15.080 | 0.76 | 0.00 |
| 1360 | 332.9 | 15.285 | 0.75 | 0.00 |
| 1400 | 332.3 | 15.275 | 0.75 | 0.00 |
| 1440 | 348.0 | 15.455 | 0.72 | 0.00 |
| 1480 | 360.8 | 15.256 | 0.71 | 0.00 |
| 1520 | 374.8 | 15.444 | 0.69 | 0.01 |
| 1560 | 382.5 | 15.457 | 0.70 | 0.01 |
| 1600 | 397.5 | 15.612 | 0.63 | 0.02 |
| 1640 | 437.3 | 16.498 | 0.24 | 0.94 |
| 1680 | 483.7 | 18.210 | 0.04 | 3.53 |
| 1720 | 512.0 | 19.049 | 0.00 | 2.69 |
| 1760 | 553.4 | 19.308 | 0.02 | 3.46 |
| 1800 | 565.4 | 19.785 | 0.01 | 5.49 |
| 1840 | 592.5 | 20.677 | 0.01 | 7.14 |

Another run, with the order's mean over the atoms, and the least move among the elements:

| T (K) | Enthalpy (meV/atom) | V (Å³/atom) | Mean order | Move |
| --- | --- | --- | --- | --- |
| 120 | 0.0 | 14.731 | 0.99 | 0.00 |
| 160 | 11.5 | 14.772 | 0.98 | 0.00 |
| 200 | 20.9 | 14.838 | 0.99 | 0.00 |
| 240 | 31.5 | 14.823 | 0.98 | 0.00 |
| 280 | 41.6 | 14.997 | 0.98 | 0.00 |
| 320 | 54.6 | 14.922 | 0.97 | 0.00 |
| 360 | 63.9 | 14.901 | 0.96 | 0.00 |
| 400 | 72.1 | 14.921 | 0.96 | 0.00 |
| 440 | 84.1 | 14.999 | 0.95 | 0.00 |
| 480 | 95.9 | 15.002 | 0.94 | 0.00 |
| 520 | 102.5 | 15.013 | 0.93 | 0.00 |
| 560 | 116.3 | 15.018 | 0.92 | 0.00 |
| 600 | 126.2 | 15.019 | 0.91 | 0.00 |
| 640 | 143.2 | 15.123 | 0.90 | 0.00 |
| 680 | 150.4 | 15.001 | 0.89 | 0.00 |
| 720 | 158.2 | 15.053 | 0.89 | 0.00 |
| 760 | 176.2 | 14.977 | 0.87 | 0.00 |
| 800 | 176.5 | 15.001 | 0.86 | 0.00 |
| 840 | 185.3 | 15.080 | 0.87 | 0.00 |
| 880 | 198.1 | 15.044 | 0.85 | 0.00 |
| 920 | 207.8 | 15.112 | 0.83 | 0.00 |
| 960 | 215.8 | 15.085 | 0.83 | 0.00 |
| 1000 | 229.4 | 15.198 | 0.82 | 0.00 |
| 1040 | 248.9 | 15.178 | 0.81 | 0.00 |
| 1080 | 261.4 | 15.282 | 0.81 | 0.00 |
| 1120 | 267.7 | 15.187 | 0.81 | 0.00 |
| 1160 | 280.5 | 15.241 | 0.78 | 0.00 |
| 1200 | 281.8 | 15.302 | 0.78 | 0.00 |
| 1240 | 309.6 | 15.297 | 0.76 | 0.00 |
| 1280 | 313.1 | 15.308 | 0.77 | 0.00 |
| 1320 | 316.0 | 15.212 | 0.75 | 0.00 |
| 1360 | 337.0 | 15.317 | 0.74 | 0.00 |
| 1400 | 341.1 | 15.389 | 0.75 | 0.01 |
| 1440 | 373.2 | 15.593 | 0.67 | 0.02 |
| 1480 | 385.9 | 15.842 | 0.44 | 0.27 |
| 1520 | 402.0 | 17.002 | 0.16 | 1.27 |
| 1560 | 419.3 | 17.872 | 0.07 | 1.95 |
| 1600 | 421.0 | 18.245 | 0.02 | 1.13 |
| 1640 | 417.1 | 18.457 | 0.02 | 1.28 |
| 1680 | 428.4 | 18.325 | 0.01 | 0.22 |
| 1720 | 452.7 | 18.240 | 0.02 | 0.08 |
| 1760 | 460.5 | 18.764 | 0.01 | 0.13 |
| 1800 | 491.2 | 18.666 | 0.00 | 0.26 |
| 1840 | 523.9 | 19.285 | 0.02 | 0.22 |
| 1880 | 526.2 | 18.916 | 0.01 | 0.72 |
| 1920 | 553.2 | 19.254 | 0.01 | 1.07 |
| 1960 | 593.6 | 20.784 | 0.02 | 4.88 |
| 2000 | 630.5 | 21.597 | 0.00 | 8.84 |
| 2040 | 643.5 | 22.535 | 0.01 | 11.66 |
| 2080 | 676.4 | 23.271 | 0.00 | 14.72 |
| 2120 | 701.5 | 23.703 | 0.00 | 18.95 |

Read in the same way, the runs give:

| Run | Order lost (K) | Flows (K) |
| --- | --- | --- |
| 1 | 1680 | 1760 |
| 2 | 1640 | 1680 |
| 3 | 1520 | 1960 |

Over 3 independent heating runs the order was lost at 1613 ± 48 K. That error is the runs' scatter, and leaves out the potential's own. It is the standard error of the mean, or half the step between rows if that is larger.

### The crystal beside its own melt

A second copy of the box was melted, and cooled to 1240 K. That melt and the crystal were each followed there for 8 ps at zero pressure. The enthalpy is from the crystal at rest. Errors are from five blocks, and are doubled, since blocks so short are correlated.

|  | Enthalpy (meV/atom) | V (Å³/atom) |
| --- | --- | --- |
| Crystal | 327.3 ± 5.3 | 15.251 ± 0.096 |
| Melt | 429.7 ± 7.2 | 20.041 ± 0.422 |

So the heat of melting at that temperature is 429.7 − 327.3 = 102 ± 9 meV per atom, and the volume changes by 20.041/15.251 − 1 = 31%. A melt that is thick at that temperature may not have had time to settle, which those errors leave out.

A surface takes away the barrier to melting, so such a melt was stacked on a slab of the crystal 32.5 Å thick, cut across the b axis where that leaves the least dipole. That gave 864 atoms, 54.8 Å long, with two interfaces of 271 Å². Copies settled for 4 ps at each temperature and then ran for 40 ps at zero pressure. Melting takes up heat and freezing gives it out, so the enthalpy shows which side grows. The table has it in meV per atom, from the mean of each run's first three values.

| Time (ps) | 1010 K | 1130 K | 1260 K | 1390 K | 1510 K | 1640 K |
| --- | --- | --- | --- | --- | --- | --- |
| 1 | 0.1 | 0.0 | 0.9 | -0.4 | 2.7 | -12.8 |
| 3 | 2.0 | -4.4 | 1.9 | 2.9 | -5.2 | 5.8 |
| 5 | -2.1 | 4.4 | -2.7 | -2.5 | 2.5 | 7.0 |
| 7 | 8.7 | -8.3 | -3.3 | -10.1 | 8.2 | 12.4 |
| 9 | 1.8 | -3.2 | -6.9 | -4.6 | 8.3 | 5.7 |
| 11 | 3.9 | -5.7 | -4.3 | 3.6 | 7.3 | 14.8 |
| 13 | -6.4 | -14.0 | -3.9 | 12.9 | 18.5 | 25.0 |
| 15 | 3.6 | 0.8 | -8.7 | 4.5 | 32.7 | 20.6 |
| 17 | 4.7 | -9.7 | -0.9 | 14.4 | 39.2 | 26.9 |
| 19 | 4.5 | -10.3 | -7.5 | 7.2 | 36.0 | 32.9 |
| 21 | 2.8 | -10.9 | -9.6 | 5.7 | 37.2 | 32.1 |
| 23 | -0.2 | -15.1 | -15.2 | 4.0 | 33.4 | 27.8 |
| 25 | -9.7 | -12.3 | -10.1 | 15.6 | 31.1 | 17.8 |
| 27 | -3.7 | -2.9 | -9.9 | 11.2 | 41.6 | 27.6 |
| 29 | 3.6 | -1.8 | -2.9 | 9.6 | 34.6 | 38.4 |
| 31 | -0.2 | -3.4 | -9.4 | 5.3 | 37.0 | 25.3 |
| 33 | -1.8 | -5.0 | -9.3 | 11.8 | 48.6 | 37.4 |
| 35 | 0.3 | -5.6 | -13.0 | 10.8 | 39.7 | 33.7 |
| 37 | 2.0 | -2.6 | -16.3 | 8.5 | 52.7 | 37.7 |
| 39 | 5.4 | -3.9 | -11.1 | 14.3 | 47.3 | 29.5 |

The mean of the last three values, over the heat of melting of 102 meV per atom, is the run's rise, which is about the share of the box that melted between those times. It misses what melted sooner, so it can be small in a hot run whose slab has gone. Its error is from the scatter between successive values, taken 1.6 times since they are correlated. The table also gives the share of each element's atoms in the slab that ended within 1.5 Å of where they began, and the share of the melt's atoms within 0.7 Å of the crystal's lattice, carried on beyond its faces, at the start and at the end. A run melts if its rise is over 6% and over twice its error. If instead no element kept 30% of its places, its slab counts as gone, by melting while it settled, provided that a colder run melted. Otherwise it has only left its places, as sliding would do too. It grows if half the melt ends on the lattice, or if the enthalpy fell by 6% and the share on the lattice rose by 10 points, since a cold melt also gives out heat by relaxing.

| T (K) | Rise (%) | O kept (%) | F kept (%) | Mn kept (%) | Sn kept (%) | Melt on the lattice (%) | Verdict |
| --- | --- | --- | --- | --- | --- | --- | --- |
| 1010 | 2 ± 5 | 81 | 97 | 100 | 100 | 3 to 3 | steady |
| 1130 | -4 ± 6 | 77 | 93 | 98 | 98 | 5 to 7 | steady |
| 1260 | -13 ± 4 | 61 | 85 | 95 | 100 | 6 to 6 | steady |
| 1390 | 11 ± 6 | 31 | 61 | 78 | 88 | 6 to 7 | steady |
| 1510 | 45 ± 7 | 0 | 1 | 3 | 3 | 3 to 6 | melts |
| 1640 | 33 ± 8 | 0 | 0 | 0 | 0 | 5 to 4 | melts |

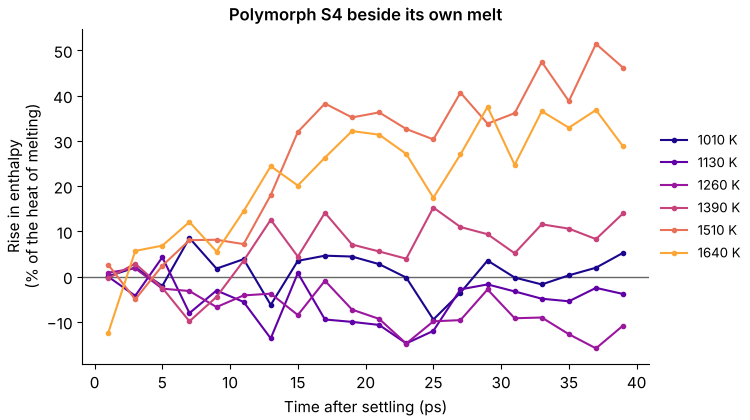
The enthalpy of a box of polymorph S4 and its melt against time, at 6 temperatures, from each run's start and as a share of the heat of melting. A rising line is melting, and a falling one is growth or a relaxing melt. A level line is a slab that neither melts nor grows, or one that has already gone.

Beside its own melt it melted from 1510 K, and at 1390 K did not clearly melt in 40 ps. It was never seen to grow, so the melting point may be well below 1510 K, and below runs in which the slab stood. A complex crystal grows far more slowly than it melts, and a slab this thin can melt a little below the bulk. This is melting to a liquid of the same composition, and a real sample may first split into other compounds, which takes longer than any of these runs.

### Runs at fixed temperatures

Independent runs began from the crystal at rest. Each settled for 10 ps and was measured for 20 ps at zero pressure, and then ran for 20 ps in its mean cell with a weak thermostat, so that the vibrations are undisturbed. The temperatures were chosen from the runs above. The enthalpy is measured from the crystal at rest, and errors are from five blocks.

| T set (K) | T found (K) | Enthalpy (meV/atom) | V (Å³/atom) | a (Å) | b (Å) | c (Å) | α (°) | β (°) | γ (°) |
| --- | --- | --- | --- | --- | --- | --- | --- | --- | --- |
| 300 | 299 | 79.7 ± 1.3 | 14.930 ± 0.013 | 8.132 ± 0.004 | 8.126 ± 0.003 | 8.135 ± 0.005 | 89.98 ± 0.17 | 89.99 ± 0.16 | 90.29 ± 0.11 |
| 550 | 555 | 146.0 ± 0.9 | 15.004 ± 0.016 | 8.140 ± 0.007 | 8.147 ± 0.004 | 8.146 ± 0.007 | 89.96 ± 0.20 | 90.06 ± 0.11 | 89.88 ± 0.15 |
| 800 | 798 | 209.4 ± 2.3 | 15.084 ± 0.015 | 8.152 ± 0.007 | 8.149 ± 0.007 | 8.176 ± 0.007 | 89.83 ± 0.17 | 90.41 ± 0.31 | 90.09 ± 0.13 |
| 1025 | 1018 | 267.3 ± 2.5 | 15.134 ± 0.017 | 8.173 ± 0.012 | 8.154 ± 0.008 | 8.177 ± 0.008 | 90.11 ± 0.22 | 90.08 ± 0.26 | 89.60 ± 0.21 |
| 1275 | 1296 | 343.8 ± 3.6 | 15.283 ± 0.020 | 8.195 ± 0.016 | 8.180 ± 0.011 | 8.210 ± 0.017 | 90.25 ± 0.12 | 89.71 ± 0.20 | 89.62 ± 0.37 |

A run that is still changing shows a drift. These are successive tenths of each measured stretch, as the enthalpy in meV per atom and V in Å³ per atom.

| Tenth | 300 K | 550 K | 800 K | 1025 K | 1275 K |
| --- | --- | --- | --- | --- | --- |
| 1 | 84.8, 14.934 | 147.0, 15.002 | 199.2, 15.124 | 272.1, 15.086 | 352.7, 15.440 |
| 2 | 83.8, 14.888 | 148.5, 14.930 | 205.4, 15.029 | 273.4, 15.172 | 360.2, 15.209 |
| 3 | 80.9, 14.920 | 144.9, 14.986 | 206.2, 15.089 | 267.8, 15.098 | 341.6, 15.321 |
| 4 | 78.3, 14.933 | 140.6, 15.004 | 209.3, 15.143 | 268.8, 15.070 | 343.5, 15.311 |
| 5 | 79.6, 14.929 | 146.1, 15.015 | 204.0, 15.159 | 264.9, 15.140 | 340.7, 15.283 |
| 6 | 80.3, 15.010 | 145.6, 14.982 | 214.1, 15.003 | 258.0, 15.148 | 346.6, 15.310 |
| 7 | 79.3, 14.971 | 142.8, 15.059 | 207.4, 15.081 | 268.5, 15.195 | 347.5, 15.220 |
| 8 | 75.2, 14.919 | 151.5, 15.071 | 214.7, 14.981 | 275.8, 15.179 | 335.8, 15.221 |
| 9 | 78.1, 14.839 | 150.5, 15.042 | 218.4, 15.183 | 267.8, 15.143 | 331.4, 15.319 |
| 10 | 77.0, 14.954 | 142.7, 14.947 | 214.9, 15.043 | 255.5, 15.105 | 337.5, 15.192 |

Straight lines were put through the runs at 300, 550, 800, 1025 and 1275 K. They take the two coldest runs, and further ones for as long as the framework stands, no element diffuses and the relaxed frame stays within 3 meV per atom of the coldest's (below). A line's slope is Σ (T − T̄) y / Σ (T − T̄)², where T is the temperature found and Σ (T − T̄)² = 604339 K². With y = ln V, the volume's expansion is 13.663/604339 = 23 ± 2 × 10⁻⁶/K. The same for a, b and c gives 8 ± 2, 6 ± 1 and 9 ± 2 × 10⁻⁶/K. With y the enthalpy in meV, the heat capacity is 159746/604339 = 0.2643 meV/K per atom, or 3.07 ± 0.04 k. The errors are from the blocks' errors, or from the points' scatter about the line where that is larger. These are means over that range with classical nuclei, and a classical harmonic crystal has exactly 3 k.

### Whether it survives

The last frame of each run was relaxed at 0 K, cell and all. A crystal that only vibrated returns to its starting energy, one that gathered defects ends above it, and an end below it is a lower structure or distortion that this box can hold. The framework counts as standing if the order's mean over the atoms is over 0.2 and some element's is over 0.3.

| T (K) | O order | F order | Mn order | Sn order | Mean order | Relaxed energy (meV/atom) | Relaxed V (Å³/atom) | Atoms off their sites |
| --- | --- | --- | --- | --- | --- | --- | --- | --- |
| 300 | 0.92 | 0.98 | 0.99 | 0.99 | 0.97 | 2.2 | 14.825 | 20 O |
| 550 | 0.91 | 0.91 | 0.97 | 0.97 | 0.92 | 2.0 | 14.805 | 14 O |
| 800 | 0.90 | 0.84 | 0.96 | 0.96 | 0.87 | 2.5 | 14.868 | 20 O |
| 1025 | 0.87 | 0.77 | 0.94 | 0.95 | 0.82 | 2.7 | 14.878 | 20 O |
| 1275 | 0.72 | 0.68 | 0.91 | 0.93 | 0.74 | 2.2 | 14.814 | 22 O |

The framework stood for 50 ps at 300, 550, 800, 1025 and 1275 K. That from 1025 K ended 2.7 meV per atom above the starting structure, with 20 atoms more than 0.7 Å from any starting site of their element, and 300, 550, 800 and 1275 K gave a higher state too. Most O atoms were at some time over 1 Å from their first site at 300, 550, 800, 1025 and 1275 K, though no D was resolved. Wide swings, groups that turn or tilt, and a few hops can each do that. No element's own diffusion was resolved while the framework stood.

### Thermal motion

The atoms' paths were followed over the last 40 ps of each run.

The mean squared displacement of O, in Å²:

| Time (ps) | 300 K | 550 K | 800 K | 1025 K | 1275 K |
| --- | --- | --- | --- | --- | --- |
| 0.05 | 0.082 | 0.146 | 0.213 | 0.277 | 0.343 |
| 0.10 | 0.210 | 0.379 | 0.547 | 0.707 | 0.869 |
| 0.15 | 0.293 | 0.538 | 0.759 | 0.967 | 1.174 |
| 0.25 | 0.410 | 0.730 | 0.958 | 1.146 | 1.328 |
| 0.45 | 0.601 | 0.938 | 1.046 | 1.164 | 1.303 |
| 0.75 | 0.706 | 0.951 | 0.990 | 1.104 | 1.291 |
| 1.35 | 0.777 | 0.904 | 1.006 | 1.128 | 1.348 |
| 2.30 | 0.818 | 0.920 | 1.017 | 1.123 | 1.396 |
| 4.00 | 0.843 | 0.909 | 1.006 | 1.129 | 1.496 |
| 6.00 | 0.825 | 0.929 | 0.986 | 1.095 | 1.659 |
| 8.00 | 0.863 | 0.886 | 0.974 | 1.142 | 1.806 |
| 10.00 | 0.826 | 0.909 | 1.011 | 1.114 | 1.917 |
| 12.00 | 0.836 | 0.945 | 0.963 | 1.073 | 2.075 |
| 14.00 | 0.816 | 0.961 | 1.014 | 1.130 | 2.370 |
| 16.00 | 0.792 | 0.884 | 0.923 | 1.180 | 2.762 |

The mean squared displacement of F, in Å²:

| Time (ps) | 300 K | 550 K | 800 K | 1025 K | 1275 K |
| --- | --- | --- | --- | --- | --- |
| 0.05 | 0.053 | 0.099 | 0.141 | 0.182 | 0.234 |
| 0.10 | 0.109 | 0.199 | 0.282 | 0.361 | 0.464 |
| 0.15 | 0.130 | 0.237 | 0.334 | 0.433 | 0.564 |
| 0.25 | 0.148 | 0.258 | 0.360 | 0.468 | 0.620 |
| 0.45 | 0.132 | 0.211 | 0.301 | 0.391 | 0.518 |
| 0.75 | 0.123 | 0.203 | 0.283 | 0.372 | 0.495 |
| 1.35 | 0.138 | 0.216 | 0.309 | 0.406 | 0.533 |
| 2.30 | 0.134 | 0.212 | 0.302 | 0.394 | 0.525 |
| 4.00 | 0.135 | 0.216 | 0.305 | 0.397 | 0.522 |
| 6.00 | 0.131 | 0.208 | 0.291 | 0.371 | 0.510 |
| 8.00 | 0.132 | 0.203 | 0.293 | 0.373 | 0.505 |
| 10.00 | 0.130 | 0.203 | 0.291 | 0.381 | 0.491 |
| 12.00 | 0.135 | 0.204 | 0.293 | 0.358 | 0.525 |
| 14.00 | 0.123 | 0.205 | 0.302 | 0.385 | 0.512 |
| 16.00 | 0.128 | 0.214 | 0.287 | 0.378 | 0.529 |

The mean squared displacement of Mn, in Å²:

| Time (ps) | 300 K | 550 K | 800 K | 1025 K | 1275 K |
| --- | --- | --- | --- | --- | --- |
| 0.05 | 0.024 | 0.046 | 0.068 | 0.086 | 0.114 |
| 0.10 | 0.042 | 0.083 | 0.130 | 0.174 | 0.246 |
| 0.15 | 0.037 | 0.076 | 0.125 | 0.178 | 0.271 |
| 0.25 | 0.064 | 0.115 | 0.173 | 0.229 | 0.309 |
| 0.45 | 0.057 | 0.102 | 0.164 | 0.214 | 0.292 |
| 0.75 | 0.043 | 0.078 | 0.119 | 0.169 | 0.244 |
| 1.35 | 0.054 | 0.098 | 0.159 | 0.217 | 0.293 |
| 2.30 | 0.049 | 0.088 | 0.147 | 0.201 | 0.284 |
| 4.00 | 0.051 | 0.097 | 0.151 | 0.198 | 0.282 |
| 6.00 | 0.046 | 0.087 | 0.132 | 0.183 | 0.262 |
| 8.00 | 0.046 | 0.084 | 0.136 | 0.181 | 0.268 |
| 10.00 | 0.046 | 0.077 | 0.131 | 0.174 | 0.254 |
| 12.00 | 0.049 | 0.088 | 0.142 | 0.159 | 0.263 |
| 14.00 | 0.044 | 0.088 | 0.145 | 0.187 | 0.269 |
| 16.00 | 0.042 | 0.089 | 0.142 | 0.191 | 0.266 |

The mean squared displacement of Sn, in Å²:

| Time (ps) | 300 K | 550 K | 800 K | 1025 K | 1275 K |
| --- | --- | --- | --- | --- | --- |
| 0.05 | 0.010 | 0.019 | 0.028 | 0.036 | 0.047 |
| 0.10 | 0.024 | 0.045 | 0.068 | 0.089 | 0.117 |
| 0.15 | 0.038 | 0.071 | 0.107 | 0.142 | 0.189 |
| 0.25 | 0.050 | 0.093 | 0.146 | 0.198 | 0.270 |
| 0.45 | 0.045 | 0.077 | 0.128 | 0.169 | 0.229 |
| 0.75 | 0.034 | 0.063 | 0.096 | 0.135 | 0.182 |
| 1.35 | 0.046 | 0.079 | 0.129 | 0.175 | 0.227 |
| 2.30 | 0.041 | 0.072 | 0.117 | 0.159 | 0.219 |
| 4.00 | 0.044 | 0.076 | 0.123 | 0.163 | 0.219 |
| 6.00 | 0.036 | 0.069 | 0.105 | 0.145 | 0.198 |
| 8.00 | 0.037 | 0.067 | 0.107 | 0.135 | 0.197 |
| 10.00 | 0.038 | 0.065 | 0.101 | 0.134 | 0.185 |
| 12.00 | 0.039 | 0.069 | 0.112 | 0.132 | 0.202 |
| 14.00 | 0.033 | 0.069 | 0.112 | 0.147 | 0.206 |
| 16.00 | 0.035 | 0.068 | 0.101 | 0.149 | 0.207 |

U is the variance of an atom's position along one direction, for the atoms that kept to one site, with their mean position over each picosecond within 1 Å of it, and B = 8π²U is the thermal factor that diffraction would measure. Their errors are from the scatter among copies of one site, and from how far the run was off its temperature, and are doubled, since the copies don't move independently. The counts and the furthest move compare an atom's mean position in the last picosecond with that in the first, so they leave out vibration and fast turning. D is a sixth of the slope of the mean squared displacement, between a tenth and four tenths of the run. It is resolved if it's over three times its error, from resampling the atoms, and ten atoms went beyond 2 Å, or if it's over twice its error and five went beyond 6 Å. The element then diffuses if two went beyond 6 Å, and otherwise D is an upper limit. Short of that, it changes place if any atom went beyond 2 Å, and strays if over a quarter of its atoms didn't keep to one site. Otherwise it vibrates, off its site if half its atoms ended over 0.5 Å from any.

| T (K) | Element | Atoms | Kept one site | Median from a site (Å) | U (Å²) | B (Å²) | Over 2 Å | Over 6 Å | Furthest (Å) | D (cm²/s) | Verdict |
| --- | --- | --- | --- | --- | --- | --- | --- | --- | --- | --- | --- |
| 300 | O | 32 | 0 | 0.50 | none | none | 0 | 0 | 1.1 | not resolved | strays |
| 300 | F | 192 | 192 | 0.28 | 0.0216 ± 0.0002 | 1.71 ± 0.02 | 0 | 0 | 0.3 | not resolved | vibrates |
| 300 | Mn | 32 | 32 | 0.03 | 0.0076 ± 0.0001 | 0.60 ± 0.01 | 0 | 0 | 0.1 | not resolved | vibrates |
| 300 | Sn | 32 | 32 | 0.03 | 0.0063 ± 0.0001 | 0.50 ± 0.01 | 0 | 0 | 0.1 | not resolved | vibrates |
| 550 | O | 32 | 0 | 0.54 | none | none | 0 | 0 | 0.7 | not resolved | strays |
| 550 | F | 192 | 192 | 0.24 | 0.0347 ± 0.0007 | 2.74 ± 0.05 | 0 | 0 | 0.2 | not resolved | vibrates |
| 550 | Mn | 32 | 32 | 0.03 | 0.0141 ± 0.0004 | 1.12 ± 0.03 | 0 | 0 | 0.1 | not resolved | vibrates |
| 550 | Sn | 32 | 32 | 0.02 | 0.0113 ± 0.0003 | 0.89 ± 0.03 | 0 | 0 | 0.1 | not resolved | vibrates |
| 800 | O | 32 | 0 | 0.53 | none | none | 0 | 0 | 0.8 | not resolved | strays |
| 800 | F | 192 | 192 | 0.25 | 0.0485 ± 0.0004 | 3.83 ± 0.03 | 0 | 0 | 0.2 | not resolved | vibrates |
| 800 | Mn | 32 | 32 | 0.04 | 0.0224 ± 0.0003 | 1.77 ± 0.03 | 0 | 0 | 0.1 | not resolved | vibrates |
| 800 | Sn | 32 | 32 | 0.04 | 0.0177 ± 0.0004 | 1.40 ± 0.03 | 0 | 0 | 0.1 | not resolved | vibrates |
| 1025 | O | 32 | 0 | 0.53 | none | none | 0 | 0 | 0.7 | not resolved | strays |
| 1025 | F | 192 | 192 | 0.26 | 0.0631 ± 0.0009 | 4.98 ± 0.07 | 0 | 0 | 0.3 | not resolved | vibrates |
| 1025 | Mn | 32 | 32 | 0.04 | 0.0305 ± 0.0007 | 2.41 ± 0.05 | 0 | 0 | 0.1 | not resolved | vibrates |
| 1025 | Sn | 32 | 32 | 0.04 | 0.0238 ± 0.0006 | 1.88 ± 0.05 | 0 | 0 | 0.1 | not resolved | vibrates |
| 1275 | O | 32 | 0 | 0.53 | none | none | 4 | 0 | 4.4 | not resolved | changes place |
| 1275 | F | 192 | 192 | 0.26 | 0.0841 ± 0.0029 | 6.64 ± 0.23 | 0 | 0 | 0.4 | not resolved | vibrates |
| 1275 | Mn | 32 | 32 | 0.07 | 0.0437 ± 0.0016 | 3.45 ± 0.13 | 0 | 0 | 0.1 | not resolved | vibrates |
| 1275 | Sn | 32 | 32 | 0.07 | 0.0328 ± 0.0013 | 2.59 ± 0.10 | 0 | 0 | 0.2 | not resolved | vibrates |

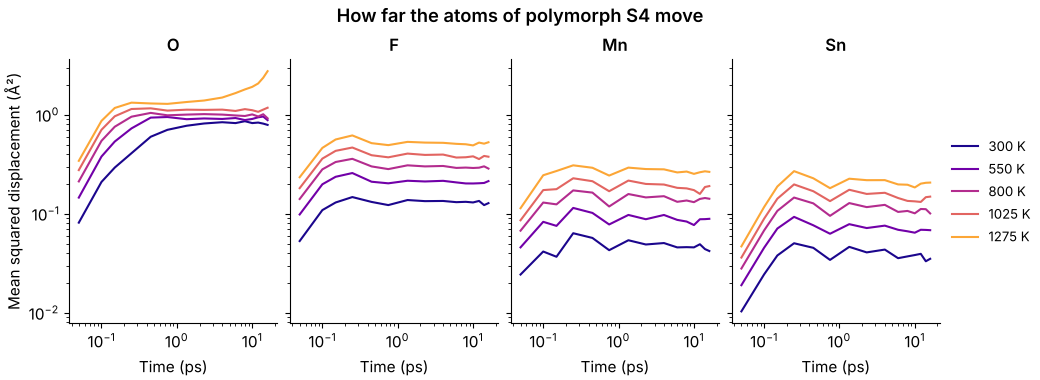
Each element's mean squared displacement against time in polymorph S4, with no defects put in. A level line is bounded motion, such as vibration or a group's turning, and one that keeps rising is hopping, diffusion or the sliding of layers or chains.

### Radial distributions

g(r) is the density of one element's atoms at a distance r from another's, over their mean density. It was gathered in the mean cell in steps of 0.05 Å, and is printed in steps of 0.1 Å from the first that isn't empty.

At 300 K:

| r (Å) | O–O | O–F | O–Mn | O–Sn | F–F | F–Mn | F–Sn | Mn–Mn | Mn–Sn | Sn–Sn |
| --- | --- | --- | --- | --- | --- | --- | --- | --- | --- | --- |
| 1.15 | 36.63 | 0 | 0 | 0 | 0 | 0 | 0 | 0 | 0 | 0 |
| 1.25 | 37.51 | 0 | 0 | 0 | 0 | 0 | 0 | 0 | 0 | 0 |
| 1.35 | 0 | 0 | 0 | 0 | 0 | 0 | 0 | 0 | 0 | 0 |
| 1.45 | 0 | 0 | 0 | 0 | 0 | 0 | 0 | 0 | 0 | 0 |
| 1.55 | 0 | 0 | 0 | 0 | 0 | 0 | 0 | 0 | 0 | 0 |
| 1.65 | 0 | 0 | 0 | 0 | 0 | 0 | 0 | 0 | 0 | 0 |
| 1.75 | 0 | 0 | 0 | 0 | 0 | 0 | 0 | 0 | 0 | 0 |
| 1.85 | 0 | 0 | 0 | 0 | 0 | 0 | 1.70 | 0 | 0 | 0 |
| 1.95 | 0 | 0 | 0 | 0 | 0 | 0.85 | 21.30 | 0 | 0 | 0 |
| 2.05 | 0 | 0 | 0 | 0 | 0 | 8.22 | 4.72 | 0 | 0 | 0 |
| 2.15 | 0 | 0 | 0 | 0 | 0 | 10.61 | 0.06 | 0 | 0 | 0 |
| 2.25 | 0 | 0.02 | 0 | 0 | 0 | 3.49 | 0 | 0 | 0 | 0 |
| 2.35 | 0 | 0.34 | 0 | 0 | 0 | 0.41 | 0 | 0 | 0 | 0 |
| 2.45 | 0 | 1.31 | 0.01 | 0 | 0.06 | 0.02 | 0 | 0 | 0 | 0 |
| 2.55 | 0.02 | 2.74 | 0.03 | 0 | 0.62 | 0.01 | 0 | 0 | 0 | 0 |
| 2.65 | 0.06 | 3.63 | 0.21 | 0 | 2.33 | 0 | 0 | 0 | 0 | 0 |
| 2.75 | 0.21 | 3.33 | 0.67 | 0 | 4.07 | 0 | 0 | 0 | 0 | 0 |
| 2.85 | 0.46 | 2.58 | 1.38 | 0.02 | 3.84 | 0 | 0 | 0 | 0 | 0 |
| 2.95 | 0.80 | 2.03 | 2.27 | 0.49 | 2.59 | 0 | 0 | 0 | 0 | 0 |
| 3.05 | 0.68 | 1.52 | 2.82 | 1.63 | 1.65 | 0 | 0 | 0 | 0 | 0 |
| 3.15 | 0.77 | 1.29 | 3.63 | 3.32 | 1.08 | 0 | 0 | 0 | 0 | 0 |
| 3.25 | 0.91 | 1.22 | 2.93 | 4.34 | 0.60 | 0 | 0 | 0 | 0 | 0 |
| 3.35 | 1.56 | 1.15 | 2.91 | 4.52 | 0.33 | 0 | 0 | 0 | 0 | 0 |
| 3.45 | 1.43 | 1.11 | 2.40 | 3.09 | 0.18 | 0 | 0 | 0 | 0 | 0 |
| 3.55 | 1.54 | 1.01 | 2.24 | 2.48 | 0.19 | 0 | 0 | 0 | 0 | 0 |
| 3.65 | 1.49 | 0.71 | 2.59 | 2.03 | 0.27 | 0 | 0 | 0 | 0 | 0 |
| 3.75 | 1.63 | 0.40 | 3.00 | 2.22 | 0.39 | 0 | 0 | 0 | 0 | 0 |
| 3.85 | 1.51 | 0.16 | 3.02 | 2.27 | 0.89 | 0.01 | 0 | 0 | 0.52 | 0 |
| 3.95 | 1.63 | 0.04 | 2.32 | 2.23 | 1.20 | 0.04 | 0.01 | 0 | 7.38 | 0 |
| 4.05 | 1.62 | 0.02 | 1.70 | 2.05 | 0.71 | 0.20 | 0.11 | 0 | 18.36 | 0 |
| 4.15 | 1.48 | 0.05 | 0.91 | 1.42 | 0.84 | 0.66 | 0.41 | 0 | 10.58 | 0 |
| 4.25 | 1.49 | 0.14 | 0.26 | 0.88 | 0.93 | 1.67 | 1.11 | 0 | 1.83 | 0 |
| 4.35 | 1.17 | 0.44 | 0.06 | 0.38 | 0.63 | 3.20 | 2.27 | 0 | 0.11 | 0 |
| 4.45 | 1.20 | 0.88 | 0.01 | 0.13 | 0.51 | 4.47 | 3.58 | 0 | 0 | 0 |
| 4.55 | 1.19 | 1.39 | 0 | 0.02 | 0.60 | 4.71 | 4.00 | 0 | 0 | 0 |
| 4.65 | 0.91 | 1.67 | 0 | 0 | 0.91 | 3.46 | 3.63 | 0 | 0 | 0 |
| 4.75 | 0.75 | 1.72 | 0 | 0 | 1.29 | 1.80 | 2.70 | 0 | 0 | 0 |
| 4.85 | 0.72 | 1.52 | 0 | 0 | 1.62 | 0.65 | 1.56 | 0 | 0 | 0 |
| 4.95 | 0.56 | 1.43 | 0 | 0 | 1.83 | 0.15 | 0.73 | 0 | 0 | 0 |
| 5.05 | 0.44 | 1.36 | 0 | 0 | 1.77 | 0.03 | 0.24 | 0 | 0 | 0 |
| 5.15 | 0.35 | 1.26 | 0 | 0 | 1.45 | 0 | 0.06 | 0 | 0 | 0 |
| 5.25 | 0.19 | 1.21 | 0 | 0 | 1.09 | 0 | 0.01 | 0 | 0 | 0.01 |
| 5.35 | 0.07 | 1.16 | 0 | 0 | 0.82 | 0 | 0.01 | 0.14 | 0 | 0.27 |
| 5.45 | 0.07 | 1.12 | 0 | 0 | 0.79 | 0.01 | 0.03 | 0.78 | 0 | 1.37 |
| 5.55 | 0.01 | 1.00 | 0 | 0 | 0.93 | 0.03 | 0.11 | 3.59 | 0 | 4.49 |
| 5.65 | 0 | 0.84 | 0 | 0 | 1.14 | 0.13 | 0.34 | 9.19 | 0 | 8.84 |
| 5.75 | 0 | 0.70 | 0.01 | 0.02 | 1.15 | 0.41 | 0.78 | 12.23 | 0 | 10.17 |
| 5.85 | 0 | 0.71 | 0.06 | 0.12 | 1.02 | 1.13 | 1.34 | 8.76 | 0 | 8.10 |
| 5.95 | 0 | 0.72 | 0.22 | 0.33 | 0.82 | 2.64 | 1.90 | 3.33 | 0 | 4.12 |

At 550 K:

| r (Å) | O–O | O–F | O–Mn | O–Sn | F–F | F–Mn | F–Sn | Mn–Mn | Mn–Sn | Sn–Sn |
| --- | --- | --- | --- | --- | --- | --- | --- | --- | --- | --- |
| 1.15 | 36.37 | 0 | 0 | 0 | 0 | 0 | 0 | 0 | 0 | 0 |
| 1.25 | 37.96 | 0 | 0 | 0 | 0 | 0 | 0 | 0 | 0 | 0 |
| 1.35 | 0 | 0 | 0 | 0 | 0 | 0 | 0 | 0 | 0 | 0 |
| 1.45 | 0 | 0 | 0 | 0 | 0 | 0 | 0 | 0 | 0 | 0 |
| 1.55 | 0 | 0 | 0 | 0 | 0 | 0 | 0 | 0 | 0 | 0 |
| 1.65 | 0 | 0 | 0 | 0 | 0 | 0 | 0 | 0 | 0 | 0 |
| 1.75 | 0 | 0 | 0 | 0 | 0 | 0 | 0 | 0 | 0 | 0 |
| 1.85 | 0 | 0 | 0 | 0 | 0 | 0.09 | 3.00 | 0 | 0 | 0 |
| 1.95 | 0 | 0 | 0 | 0 | 0 | 1.67 | 17.79 | 0 | 0 | 0 |
| 2.05 | 0 | 0 | 0 | 0 | 0 | 7.23 | 6.66 | 0 | 0 | 0 |
| 2.15 | 0 | 0.01 | 0 | 0 | 0 | 8.24 | 0.34 | 0 | 0 | 0 |
| 2.25 | 0 | 0.16 | 0 | 0 | 0 | 4.40 | 0 | 0 | 0 | 0 |
| 2.35 | 0 | 0.75 | 0.02 | 0 | 0.03 | 1.40 | 0 | 0 | 0 | 0 |
| 2.45 | 0 | 1.61 | 0.08 | 0 | 0.28 | 0.32 | 0 | 0 | 0 | 0 |
| 2.55 | 0.02 | 2.59 | 0.21 | 0 | 1.10 | 0.06 | 0 | 0 | 0 | 0 |
| 2.65 | 0.09 | 3.06 | 0.53 | 0.01 | 2.44 | 0.01 | 0 | 0 | 0 | 0 |
| 2.75 | 0.20 | 2.92 | 0.78 | 0.04 | 3.31 | 0 | 0 | 0 | 0 | 0 |
| 2.85 | 0.36 | 2.35 | 1.67 | 0.21 | 3.31 | 0 | 0 | 0 | 0 | 0 |
| 2.95 | 0.54 | 1.94 | 2.06 | 0.69 | 2.52 | 0 | 0 | 0 | 0 | 0 |
| 3.05 | 0.68 | 1.71 | 2.45 | 1.65 | 1.66 | 0 | 0 | 0 | 0 | 0 |
| 3.15 | 0.76 | 1.50 | 3.00 | 3.13 | 1.15 | 0 | 0 | 0 | 0 | 0 |
| 3.25 | 1.05 | 1.26 | 2.86 | 3.88 | 0.77 | 0 | 0 | 0 | 0 | 0 |
| 3.35 | 1.13 | 1.06 | 2.76 | 3.85 | 0.48 | 0 | 0 | 0 | 0 | 0 |
| 3.45 | 1.39 | 1.15 | 2.50 | 3.16 | 0.34 | 0 | 0 | 0 | 0 | 0 |
| 3.55 | 1.33 | 0.89 | 2.85 | 2.85 | 0.27 | 0 | 0 | 0 | 0 | 0 |
| 3.65 | 1.61 | 0.75 | 2.65 | 2.58 | 0.31 | 0 | 0 | 0 | 0 | 0 |
| 3.75 | 1.41 | 0.48 | 2.55 | 2.37 | 0.42 | 0.01 | 0 | 0 | 0.12 | 0 |
| 3.85 | 1.83 | 0.24 | 2.48 | 2.10 | 0.83 | 0.06 | 0.02 | 0 | 1.55 | 0 |
| 3.95 | 1.71 | 0.12 | 2.16 | 1.86 | 1.04 | 0.17 | 0.09 | 0 | 8.17 | 0 |
| 4.05 | 1.50 | 0.10 | 1.72 | 1.71 | 0.74 | 0.45 | 0.29 | 0 | 13.98 | 0 |
| 4.15 | 1.79 | 0.16 | 1.14 | 1.51 | 0.75 | 1.04 | 0.69 | 0 | 10.49 | 0 |
| 4.25 | 1.39 | 0.29 | 0.57 | 0.97 | 0.84 | 2.00 | 1.38 | 0 | 3.60 | 0 |
| 4.35 | 1.37 | 0.54 | 0.28 | 0.54 | 0.80 | 2.93 | 2.25 | 0 | 0.81 | 0 |
| 4.45 | 1.35 | 0.87 | 0.06 | 0.28 | 0.71 | 3.68 | 3.03 | 0 | 0.10 | 0 |
| 4.55 | 1.14 | 1.22 | 0.03 | 0.09 | 0.79 | 3.74 | 3.31 | 0 | 0.02 | 0 |
| 4.65 | 0.85 | 1.42 | 0 | 0.02 | 0.98 | 3.15 | 3.20 | 0 | 0 | 0 |
| 4.75 | 0.73 | 1.51 | 0 | 0.01 | 1.23 | 2.11 | 2.61 | 0 | 0 | 0 |
| 4.85 | 0.67 | 1.58 | 0 | 0 | 1.44 | 1.10 | 1.75 | 0 | 0 | 0 |
| 4.95 | 0.58 | 1.47 | 0 | 0 | 1.54 | 0.47 | 1.04 | 0 | 0 | 0 |
| 5.05 | 0.39 | 1.34 | 0 | 0 | 1.49 | 0.17 | 0.50 | 0.01 | 0 | 0 |
| 5.15 | 0.36 | 1.29 | 0 | 0 | 1.38 | 0.05 | 0.20 | 0.01 | 0 | 0.01 |
| 5.25 | 0.20 | 1.23 | 0 | 0 | 1.16 | 0.01 | 0.09 | 0.11 | 0 | 0.15 |
| 5.35 | 0.10 | 1.19 | 0 | 0 | 1.02 | 0.01 | 0.06 | 0.55 | 0 | 0.57 |
| 5.45 | 0.06 | 1.07 | 0 | 0 | 0.99 | 0.04 | 0.11 | 1.90 | 0 | 1.88 |
| 5.55 | 0.05 | 0.97 | 0 | 0.01 | 1.00 | 0.12 | 0.23 | 4.29 | 0 | 4.66 |
| 5.65 | 0 | 0.89 | 0.01 | 0.03 | 1.02 | 0.31 | 0.49 | 7.48 | 0 | 7.75 |
| 5.75 | 0 | 0.80 | 0.07 | 0.10 | 1.05 | 0.67 | 0.85 | 9.09 | 0 | 8.59 |
| 5.85 | 0 | 0.74 | 0.15 | 0.24 | 0.97 | 1.34 | 1.27 | 8.20 | 0 | 7.46 |
| 5.95 | 0 | 0.76 | 0.40 | 0.55 | 0.89 | 2.26 | 1.75 | 4.61 | 0 | 4.88 |

At 800 K:

| r (Å) | O–O | O–F | O–Mn | O–Sn | F–F | F–Mn | F–Sn | Mn–Mn | Mn–Sn | Sn–Sn |
| --- | --- | --- | --- | --- | --- | --- | --- | --- | --- | --- |
| 1.15 | 36.18 | 0 | 0 | 0 | 0 | 0 | 0 | 0 | 0 | 0 |
| 1.25 | 38.10 | 0 | 0 | 0 | 0 | 0 | 0 | 0 | 0 | 0 |
| 1.35 | 0.38 | 0 | 0 | 0 | 0 | 0 | 0 | 0 | 0 | 0 |
| 1.45 | 0 | 0 | 0 | 0 | 0 | 0 | 0 | 0 | 0 | 0 |
| 1.55 | 0 | 0 | 0 | 0 | 0 | 0 | 0 | 0 | 0 | 0 |
| 1.65 | 0 | 0 | 0 | 0 | 0 | 0 | 0 | 0 | 0 | 0 |
| 1.75 | 0 | 0 | 0 | 0 | 0 | 0 | 0.03 | 0 | 0 | 0 |
| 1.85 | 0 | 0 | 0 | 0 | 0 | 0.18 | 4.08 | 0 | 0 | 0 |
| 1.95 | 0 | 0 | 0 | 0 | 0 | 2.40 | 15.17 | 0 | 0 | 0 |
| 2.05 | 0 | 0.01 | 0 | 0 | 0 | 6.46 | 7.48 | 0 | 0 | 0 |
| 2.15 | 0 | 0.05 | 0.01 | 0 | 0 | 6.73 | 0.97 | 0 | 0 | 0 |
| 2.25 | 0 | 0.33 | 0 | 0 | 0.01 | 4.52 | 0.08 | 0 | 0 | 0 |
| 2.35 | 0.07 | 0.95 | 0.10 | 0 | 0.12 | 1.91 | 0 | 0 | 0 | 0 |
| 2.45 | 0.07 | 1.74 | 0.16 | 0 | 0.52 | 0.71 | 0 | 0 | 0 | 0 |
| 2.55 | 0.08 | 2.46 | 0.36 | 0 | 1.35 | 0.24 | 0 | 0 | 0 | 0 |
| 2.65 | 0.27 | 2.56 | 0.57 | 0.02 | 2.34 | 0.07 | 0 | 0 | 0 | 0 |
| 2.75 | 0.32 | 2.59 | 1.26 | 0.12 | 3.02 | 0.02 | 0 | 0 | 0 | 0 |
| 2.85 | 0.47 | 2.34 | 1.36 | 0.36 | 2.87 | 0 | 0 | 0 | 0 | 0 |
| 2.95 | 0.54 | 1.97 | 2.08 | 0.98 | 2.37 | 0 | 0 | 0 | 0 | 0 |
| 3.05 | 0.70 | 1.78 | 2.31 | 1.71 | 1.70 | 0 | 0 | 0 | 0 | 0 |
| 3.15 | 0.83 | 1.49 | 2.52 | 2.45 | 1.20 | 0 | 0 | 0 | 0 | 0 |
| 3.25 | 0.84 | 1.31 | 2.72 | 3.53 | 0.85 | 0 | 0 | 0 | 0 | 0 |
| 3.35 | 1.00 | 1.20 | 2.78 | 3.54 | 0.59 | 0 | 0 | 0 | 0 | 0 |
| 3.45 | 1.34 | 1.04 | 2.61 | 3.25 | 0.44 | 0 | 0 | 0 | 0 | 0 |
| 3.55 | 1.38 | 0.88 | 2.79 | 3.00 | 0.37 | 0.01 | 0 | 0 | 0.01 | 0 |
| 3.65 | 1.29 | 0.77 | 2.58 | 2.74 | 0.37 | 0.01 | 0.01 | 0 | 0.01 | 0 |
| 3.75 | 1.58 | 0.50 | 2.61 | 2.43 | 0.45 | 0.06 | 0.02 | 0 | 0.41 | 0 |
| 3.85 | 1.66 | 0.29 | 2.37 | 2.03 | 0.79 | 0.14 | 0.07 | 0 | 2.53 | 0 |
| 3.95 | 1.64 | 0.21 | 2.11 | 1.94 | 0.92 | 0.32 | 0.19 | 0 | 8.17 | 0 |
| 4.05 | 1.68 | 0.18 | 1.55 | 1.57 | 0.79 | 0.67 | 0.45 | 0 | 11.38 | 0 |
| 4.15 | 1.74 | 0.24 | 1.17 | 1.40 | 0.76 | 1.26 | 0.89 | 0 | 9.41 | 0 |
| 4.25 | 1.65 | 0.38 | 0.76 | 1.00 | 0.82 | 1.96 | 1.47 | 0 | 4.66 | 0 |
| 4.35 | 1.31 | 0.58 | 0.41 | 0.71 | 0.84 | 2.72 | 2.08 | 0 | 1.70 | 0 |
| 4.45 | 1.19 | 0.85 | 0.22 | 0.37 | 0.83 | 3.19 | 2.65 | 0 | 0.42 | 0 |
| 4.55 | 1.10 | 1.11 | 0.08 | 0.22 | 0.88 | 3.24 | 2.99 | 0 | 0.15 | 0 |
| 4.65 | 1.01 | 1.30 | 0.02 | 0.04 | 1.01 | 2.88 | 2.78 | 0 | 0.02 | 0 |
| 4.75 | 0.68 | 1.44 | 0.02 | 0.04 | 1.17 | 2.09 | 2.42 | 0 | 0 | 0 |
| 4.85 | 0.61 | 1.43 | 0 | 0 | 1.31 | 1.35 | 1.87 | 0.01 | 0 | 0 |
| 4.95 | 0.55 | 1.47 | 0 | 0.01 | 1.39 | 0.74 | 1.21 | 0.01 | 0 | 0.01 |
| 5.05 | 0.41 | 1.40 | 0 | 0 | 1.36 | 0.34 | 0.72 | 0.03 | 0 | 0.02 |
| 5.15 | 0.31 | 1.28 | 0 | 0 | 1.30 | 0.16 | 0.38 | 0.07 | 0 | 0.09 |
| 5.25 | 0.23 | 1.25 | 0 | 0.01 | 1.20 | 0.07 | 0.22 | 0.41 | 0 | 0.38 |
| 5.35 | 0.14 | 1.17 | 0 | 0 | 1.13 | 0.06 | 0.15 | 1.01 | 0 | 1.03 |
| 5.45 | 0.09 | 1.09 | 0.01 | 0.02 | 1.04 | 0.10 | 0.21 | 2.27 | 0 | 2.41 |
| 5.55 | 0.08 | 0.98 | 0.03 | 0.03 | 1.02 | 0.21 | 0.36 | 4.37 | 0 | 4.61 |
| 5.65 | 0.05 | 0.92 | 0.04 | 0.08 | 1.01 | 0.42 | 0.55 | 6.58 | 0 | 6.63 |
| 5.75 | 0.02 | 0.84 | 0.10 | 0.15 | 0.99 | 0.79 | 0.86 | 7.67 | 0 | 7.15 |
| 5.85 | 0.01 | 0.80 | 0.27 | 0.36 | 0.95 | 1.39 | 1.23 | 6.94 | 0 | 6.70 |
| 5.95 | 0 | 0.79 | 0.47 | 0.64 | 0.91 | 2.01 | 1.59 | 5.07 | 0 | 5.17 |

At 1025 K:

| r (Å) | O–O | O–F | O–Mn | O–Sn | F–F | F–Mn | F–Sn | Mn–Mn | Mn–Sn | Sn–Sn |
| --- | --- | --- | --- | --- | --- | --- | --- | --- | --- | --- |
| 1.05 | 0.12 | 0 | 0 | 0 | 0 | 0 | 0 | 0 | 0 | 0 |
| 1.15 | 36.08 | 0 | 0 | 0 | 0 | 0 | 0 | 0 | 0 | 0 |
| 1.25 | 36.38 | 0 | 0 | 0 | 0 | 0 | 0 | 0 | 0 | 0 |
| 1.35 | 2.01 | 0 | 0 | 0 | 0 | 0 | 0 | 0 | 0 | 0 |
| 1.45 | 0 | 0 | 0 | 0 | 0 | 0 | 0 | 0 | 0 | 0 |
| 1.55 | 0 | 0 | 0 | 0 | 0 | 0 | 0 | 0 | 0 | 0 |
| 1.65 | 0 | 0 | 0 | 0 | 0 | 0 | 0 | 0 | 0 | 0 |
| 1.75 | 0 | 0 | 0 | 0 | 0 | 0.01 | 0.10 | 0 | 0 | 0 |
| 1.85 | 0 | 0 | 0 | 0 | 0 | 0.47 | 4.64 | 0 | 0 | 0 |
| 1.95 | 0 | 0.01 | 0 | 0 | 0 | 2.51 | 13.55 | 0 | 0 | 0 |
| 2.05 | 0 | 0.03 | 0 | 0 | 0 | 5.76 | 7.78 | 0 | 0 | 0 |
| 2.15 | 0 | 0.14 | 0.07 | 0 | 0.01 | 6.33 | 1.53 | 0 | 0 | 0 |
| 2.25 | 0.03 | 0.47 | 0.08 | 0 | 0.06 | 4.08 | 0.15 | 0 | 0 | 0 |
| 2.35 | 0.07 | 1.10 | 0.06 | 0 | 0.21 | 2.20 | 0.03 | 0 | 0 | 0 |
| 2.45 | 0.16 | 1.76 | 0.26 | 0 | 0.71 | 1.00 | 0 | 0 | 0 | 0 |
| 2.55 | 0.23 | 2.17 | 0.61 | 0 | 1.45 | 0.45 | 0 | 0 | 0 | 0 |
| 2.65 | 0.17 | 2.44 | 0.80 | 0.07 | 2.25 | 0.18 | 0 | 0 | 0 | 0 |
| 2.75 | 0.32 | 2.49 | 1.15 | 0.30 | 2.74 | 0.07 | 0 | 0 | 0 | 0 |
| 2.85 | 0.35 | 2.14 | 1.22 | 0.43 | 2.65 | 0.02 | 0 | 0 | 0 | 0 |
| 2.95 | 0.43 | 1.91 | 1.81 | 0.98 | 2.24 | 0.01 | 0 | 0 | 0 | 0 |
| 3.05 | 0.64 | 1.65 | 2.23 | 1.73 | 1.69 | 0 | 0 | 0 | 0 | 0 |
| 3.15 | 0.81 | 1.49 | 2.56 | 2.51 | 1.24 | 0.01 | 0 | 0 | 0 | 0 |
| 3.25 | 0.83 | 1.35 | 2.29 | 2.97 | 0.89 | 0.01 | 0 | 0 | 0 | 0 |
| 3.35 | 0.95 | 1.22 | 2.92 | 3.21 | 0.67 | 0 | 0 | 0 | 0 | 0 |
| 3.45 | 1.21 | 1.06 | 2.79 | 3.05 | 0.52 | 0.01 | 0.01 | 0 | 0 | 0 |
| 3.55 | 1.33 | 0.97 | 2.63 | 2.91 | 0.43 | 0.02 | 0.01 | 0 | 0.03 | 0 |
| 3.65 | 1.15 | 0.74 | 2.60 | 2.86 | 0.42 | 0.05 | 0.02 | 0 | 0.19 | 0 |
| 3.75 | 1.42 | 0.56 | 2.61 | 2.49 | 0.52 | 0.11 | 0.06 | 0 | 0.77 | 0 |
| 3.85 | 1.70 | 0.38 | 2.17 | 2.30 | 0.78 | 0.27 | 0.15 | 0 | 3.34 | 0 |
| 3.95 | 1.85 | 0.30 | 1.78 | 1.92 | 0.89 | 0.48 | 0.35 | 0 | 7.77 | 0 |
| 4.05 | 1.77 | 0.24 | 1.62 | 1.57 | 0.80 | 0.85 | 0.61 | 0 | 9.97 | 0 |
| 4.15 | 1.71 | 0.31 | 1.30 | 1.26 | 0.76 | 1.41 | 1.03 | 0 | 8.37 | 0 |
| 4.25 | 1.63 | 0.42 | 0.79 | 1.04 | 0.81 | 1.96 | 1.48 | 0 | 4.84 | 0 |
| 4.35 | 1.39 | 0.60 | 0.59 | 0.71 | 0.86 | 2.44 | 2.02 | 0 | 2.19 | 0 |
| 4.45 | 1.26 | 0.82 | 0.29 | 0.51 | 0.90 | 2.79 | 2.38 | 0 | 1.01 | 0 |
| 4.55 | 1.09 | 1.05 | 0.15 | 0.29 | 0.94 | 2.93 | 2.57 | 0 | 0.31 | 0 |
| 4.65 | 1.00 | 1.23 | 0.07 | 0.08 | 1.04 | 2.57 | 2.53 | 0 | 0.08 | 0 |
| 4.75 | 0.71 | 1.33 | 0.04 | 0.09 | 1.11 | 2.04 | 2.26 | 0 | 0.03 | 0 |
| 4.85 | 0.70 | 1.42 | 0.02 | 0.03 | 1.21 | 1.45 | 1.77 | 0 | 0.02 | 0 |
| 4.95 | 0.56 | 1.38 | 0.01 | 0.01 | 1.27 | 0.93 | 1.32 | 0.03 | 0.01 | 0.02 |
| 5.05 | 0.35 | 1.37 | 0 | 0.01 | 1.28 | 0.52 | 0.89 | 0.05 | 0 | 0.07 |
| 5.15 | 0.33 | 1.28 | 0 | 0 | 1.26 | 0.27 | 0.57 | 0.23 | 0 | 0.25 |
| 5.25 | 0.28 | 1.21 | 0 | 0.01 | 1.20 | 0.17 | 0.35 | 0.66 | 0 | 0.55 |
| 5.35 | 0.13 | 1.21 | 0.01 | 0.02 | 1.13 | 0.14 | 0.31 | 1.34 | 0 | 1.64 |
| 5.45 | 0.10 | 1.10 | 0.02 | 0.04 | 1.10 | 0.20 | 0.34 | 2.76 | 0 | 2.79 |
| 5.55 | 0.07 | 1.05 | 0.05 | 0.07 | 1.05 | 0.33 | 0.45 | 4.43 | 0 | 4.51 |
| 5.65 | 0.05 | 0.94 | 0.07 | 0.14 | 1.04 | 0.53 | 0.66 | 5.69 | 0 | 5.53 |
| 5.75 | 0.02 | 0.89 | 0.17 | 0.27 | 0.99 | 0.88 | 0.88 | 6.57 | 0 | 6.25 |
| 5.85 | 0 | 0.85 | 0.32 | 0.44 | 0.94 | 1.33 | 1.12 | 6.19 | 0 | 6.11 |
| 5.95 | 0.01 | 0.81 | 0.53 | 0.65 | 0.94 | 1.75 | 1.44 | 4.75 | 0 | 4.82 |

At 1275 K:

| r (Å) | O–O | O–F | O–Mn | O–Sn | F–F | F–Mn | F–Sn | Mn–Mn | Mn–Sn | Sn–Sn |
| --- | --- | --- | --- | --- | --- | --- | --- | --- | --- | --- |
| 1.15 | 35.75 | 0 | 0 | 0 | 0 | 0 | 0 | 0 | 0 | 0 |
| 1.25 | 39.48 | 0 | 0 | 0 | 0 | 0 | 0 | 0 | 0 | 0 |
| 1.35 | 0.23 | 0 | 0 | 0 | 0 | 0 | 0 | 0 | 0 | 0 |
| 1.45 | 0 | 0 | 0 | 0 | 0 | 0 | 0 | 0 | 0 | 0 |
| 1.55 | 0 | 0 | 0 | 0 | 0 | 0 | 0 | 0 | 0 | 0 |
| 1.65 | 0 | 0 | 0 | 0 | 0 | 0 | 0 | 0 | 0 | 0 |
| 1.75 | 0 | 0 | 0 | 0 | 0 | 0.04 | 0.23 | 0 | 0 | 0 |
| 1.85 | 0 | 0 | 0 | 0 | 0 | 0.71 | 5.01 | 0 | 0 | 0 |
| 1.95 | 0 | 0 | 0.02 | 0 | 0 | 2.88 | 12.26 | 0 | 0 | 0 |
| 2.05 | 0 | 0.05 | 0.05 | 0 | 0 | 5.14 | 7.70 | 0 | 0 | 0 |
| 2.15 | 0 | 0.27 | 0.10 | 0 | 0.02 | 5.25 | 2.15 | 0 | 0 | 0 |
| 2.25 | 0.05 | 0.56 | 0.17 | 0 | 0.10 | 3.69 | 0.46 | 0 | 0 | 0 |
| 2.35 | 0.03 | 1.20 | 0.24 | 0.01 | 0.34 | 2.24 | 0.06 | 0 | 0 | 0 |
| 2.45 | 0.14 | 1.77 | 0.42 | 0.01 | 0.86 | 1.38 | 0.01 | 0 | 0 | 0 |
| 2.55 | 0.21 | 2.08 | 0.62 | 0.08 | 1.50 | 0.74 | 0 | 0 | 0 | 0 |
| 2.65 | 0.29 | 2.35 | 0.77 | 0.10 | 2.14 | 0.38 | 0 | 0 | 0 | 0 |
| 2.75 | 0.45 | 2.25 | 1.28 | 0.25 | 2.44 | 0.19 | 0 | 0 | 0 | 0 |
| 2.85 | 0.59 | 2.07 | 1.29 | 0.47 | 2.43 | 0.12 | 0 | 0 | 0 | 0 |
| 2.95 | 0.58 | 1.90 | 1.65 | 0.97 | 2.10 | 0.05 | 0 | 0 | 0 | 0 |
| 3.05 | 0.51 | 1.71 | 2.04 | 1.85 | 1.67 | 0.03 | 0 | 0 | 0 | 0 |
| 3.15 | 0.80 | 1.42 | 2.24 | 2.40 | 1.29 | 0.03 | 0 | 0 | 0 | 0 |
| 3.25 | 0.53 | 1.31 | 2.31 | 2.69 | 0.96 | 0.01 | 0 | 0 | 0 | 0 |
| 3.35 | 0.96 | 1.18 | 2.71 | 3.14 | 0.77 | 0.02 | 0 | 0 | 0 | 0 |
| 3.45 | 0.94 | 1.14 | 2.68 | 3.03 | 0.60 | 0.04 | 0.01 | 0 | 0.05 | 0 |
| 3.55 | 1.35 | 0.93 | 2.61 | 2.96 | 0.53 | 0.06 | 0.02 | 0 | 0.06 | 0 |
| 3.65 | 1.25 | 0.75 | 2.51 | 2.72 | 0.50 | 0.12 | 0.05 | 0 | 0.32 | 0 |
| 3.75 | 1.22 | 0.59 | 2.48 | 2.34 | 0.59 | 0.24 | 0.10 | 0 | 1.35 | 0 |
| 3.85 | 1.45 | 0.50 | 2.15 | 2.31 | 0.77 | 0.37 | 0.26 | 0 | 3.80 | 0 |
| 3.95 | 1.47 | 0.38 | 1.85 | 1.98 | 0.88 | 0.63 | 0.43 | 0 | 6.70 | 0 |
| 4.05 | 1.29 | 0.31 | 1.62 | 1.58 | 0.80 | 1.01 | 0.66 | 0 | 8.84 | 0 |
| 4.15 | 1.26 | 0.38 | 1.22 | 1.34 | 0.80 | 1.43 | 1.07 | 0 | 7.59 | 0 |
| 4.25 | 1.15 | 0.50 | 0.88 | 1.04 | 0.80 | 1.84 | 1.46 | 0 | 4.92 | 0 |
| 4.35 | 1.17 | 0.64 | 0.70 | 0.72 | 0.85 | 2.21 | 1.86 | 0 | 2.66 | 0 |
| 4.45 | 1.19 | 0.85 | 0.47 | 0.57 | 0.92 | 2.42 | 2.14 | 0 | 1.44 | 0 |
| 4.55 | 0.97 | 1.00 | 0.28 | 0.36 | 0.93 | 2.53 | 2.27 | 0 | 0.72 | 0 |
| 4.65 | 0.94 | 1.12 | 0.13 | 0.17 | 1.05 | 2.29 | 2.28 | 0 | 0.35 | 0 |
| 4.75 | 0.91 | 1.26 | 0.10 | 0.15 | 1.08 | 1.93 | 2.09 | 0.03 | 0.15 | 0.01 |
| 4.85 | 0.75 | 1.34 | 0.03 | 0.06 | 1.13 | 1.53 | 1.82 | 0.01 | 0.05 | 0.01 |
| 4.95 | 0.77 | 1.38 | 0.03 | 0.03 | 1.21 | 1.12 | 1.37 | 0.10 | 0.01 | 0.04 |
| 5.05 | 0.62 | 1.35 | 0.02 | 0.02 | 1.23 | 0.73 | 1.05 | 0.22 | 0.01 | 0.12 |
| 5.15 | 0.61 | 1.31 | 0.02 | 0.02 | 1.20 | 0.45 | 0.77 | 0.45 | 0 | 0.35 |
| 5.25 | 0.53 | 1.20 | 0.01 | 0.04 | 1.18 | 0.33 | 0.54 | 0.95 | 0.01 | 0.78 |
| 5.35 | 0.51 | 1.20 | 0.01 | 0.06 | 1.14 | 0.28 | 0.47 | 1.56 | 0 | 1.62 |
| 5.45 | 0.48 | 1.11 | 0.05 | 0.06 | 1.11 | 0.30 | 0.44 | 3.00 | 0 | 2.86 |
| 5.55 | 0.43 | 1.03 | 0.10 | 0.11 | 1.07 | 0.42 | 0.53 | 3.99 | 0 | 4.08 |
| 5.65 | 0.41 | 0.96 | 0.13 | 0.19 | 1.05 | 0.63 | 0.69 | 4.82 | 0 | 5.18 |
| 5.75 | 0.44 | 0.92 | 0.25 | 0.29 | 1.03 | 0.88 | 0.86 | 5.44 | 0 | 5.78 |
| 5.85 | 0.43 | 0.88 | 0.38 | 0.54 | 0.98 | 1.23 | 1.08 | 5.35 | 0 | 5.59 |
| 5.95 | 0.38 | 0.81 | 0.62 | 0.65 | 0.98 | 1.58 | 1.35 | 4.68 | 0.01 | 4.60 |

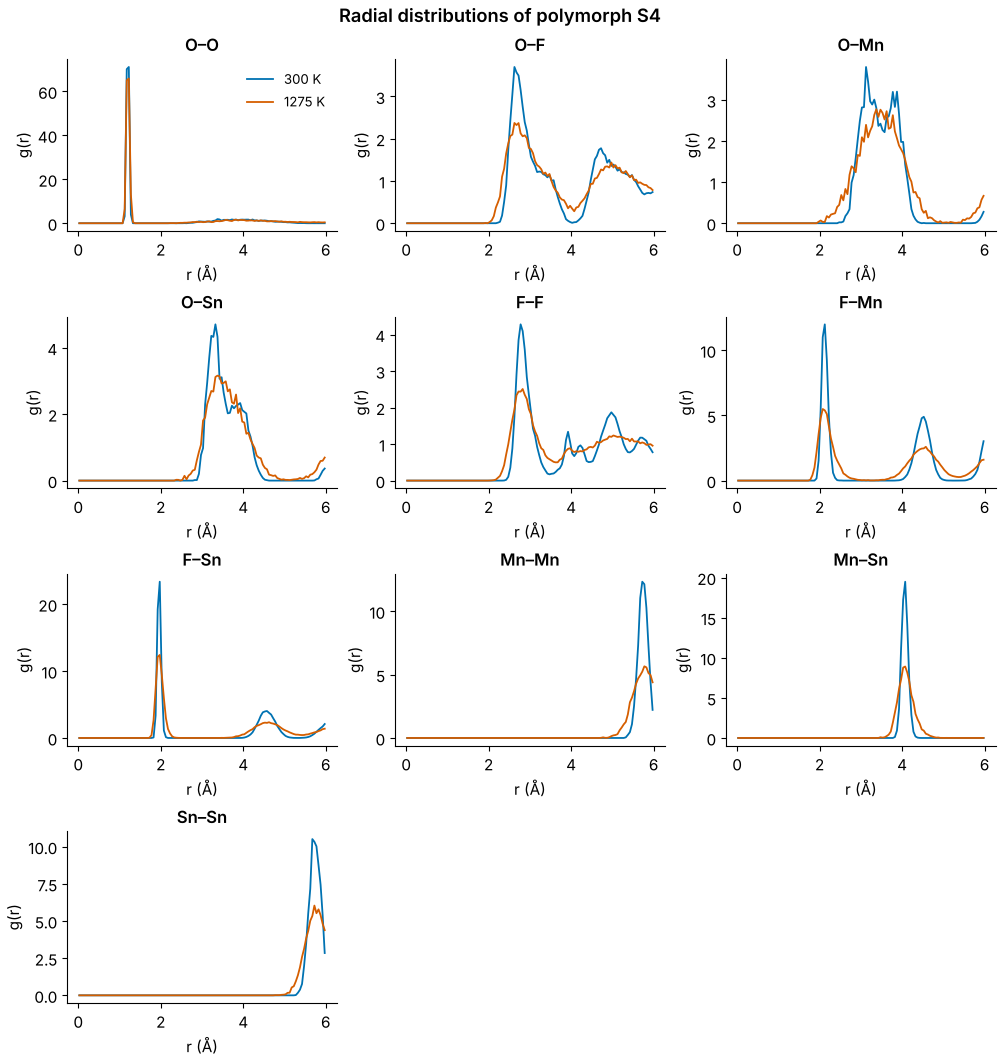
The radial distribution of each pair of elements in polymorph S4, at 300 and 1275 K.

The number of neighbours is the integral of 4πr²ρ g(r) out to the minimum after the first peak, on the finer steps. A peak under 0.8 doesn't count, and a pair is left out unless g(r), smoothed, then falls to under 1 and under 0.6 of the peak within the range gathered.

| T (K) | Pair | Peak (Å) | Height | Minimum (Å) | Of the second round the first | Of the first round the second |
| --- | --- | --- | --- | --- | --- | --- |
| 300 | O–O | 1.23 | 71.1 | 1.45 | 1.00 | 1.00 |
| 550 | O–O | 1.18 | 66.0 | 1.45 | 1.00 | 1.00 |
| 800 | O–O | 1.23 | 64.2 | 1.50 | 1.00 | 1.00 |
| 1025 | O–O | 1.18 | 56.3 | 1.50 | 1.00 | 1.00 |
| 1275 | O–O | 1.23 | 65.8 | 1.50 | 1.00 | 1.00 |
| 300 | O–F | 2.62 | 3.7 | 4.05 | 12.00 | 2.00 |
| 550 | O–F | 2.68 | 3.2 | 4.05 | 12.00 | 2.00 |
| 800 | O–F | 2.73 | 2.6 | 4.05 | 12.00 | 2.00 |
| 1025 | O–F | 2.68 | 2.6 | 4.05 | 12.01 | 2.00 |
| 1275 | O–F | 2.62 | 2.4 | 4.10 | 12.12 | 2.02 |
| 550 | O–Mn | 3.18 | 3.1 | 4.80 | 4.00 | 4.00 |
| 800 | O–Mn | 3.33 | 2.9 | 4.95 | 4.00 | 4.00 |
| 1025 | O–Mn | 3.38 | 3.0 | 5.10 | 4.00 | 4.00 |
| 1275 | O–Mn | 3.38 | 2.8 | 5.35 | 4.01 | 4.01 |
| 300 | O–Sn | 3.33 | 4.7 | 4.75 | 4.00 | 4.00 |
| 550 | O–Sn | 3.28 | 4.3 | 4.90 | 4.00 | 4.00 |
| 800 | O–Sn | 3.38 | 3.8 | 5.10 | 4.00 | 4.00 |
| 1025 | O–Sn | 3.33 | 3.3 | 5.15 | 4.00 | 4.00 |
| 1275 | O–Sn | 3.38 | 3.2 | 5.15 | 4.00 | 4.00 |
| 300 | F–F | 2.78 | 4.3 | 3.55 | 8.12 | 8.12 |
| 550 | F–F | 2.83 | 3.4 | 3.60 | 8.26 | 8.26 |
| 800 | F–F | 2.78 | 3.1 | 3.65 | 8.40 | 8.40 |
| 1025 | F–F | 2.78 | 2.8 | 3.65 | 8.42 | 8.42 |
| 1275 | F–F | 2.83 | 2.5 | 3.65 | 8.39 | 8.39 |
| 300 | F–Mn | 2.12 | 12.0 | 2.70 | 1.00 | 6.00 |
| 550 | F–Mn | 2.12 | 8.8 | 2.80 | 1.00 | 6.00 |
| 800 | F–Mn | 2.12 | 7.2 | 3.25 | 1.00 | 6.00 |
| 1025 | F–Mn | 2.12 | 6.7 | 3.10 | 1.00 | 6.00 |
| 1275 | F–Mn | 2.08 | 5.5 | 3.30 | 1.00 | 6.01 |
| 300 | F–Sn | 1.98 | 23.4 | 2.30 | 1.00 | 6.00 |
| 550 | F–Sn | 1.98 | 19.1 | 2.40 | 1.00 | 6.00 |
| 800 | F–Sn | 1.98 | 15.8 | 2.50 | 1.00 | 6.00 |
| 1025 | F–Sn | 1.98 | 13.9 | 2.60 | 1.00 | 6.00 |
| 1275 | F–Sn | 1.98 | 12.4 | 2.80 | 1.00 | 6.00 |
| 300 | Mn–Sn | 4.08 | 19.5 | 4.60 | 6.00 | 6.00 |
| 550 | Mn–Sn | 4.08 | 14.2 | 4.70 | 6.00 | 6.00 |
| 800 | Mn–Sn | 4.08 | 11.6 | 4.95 | 6.00 | 6.00 |
| 1025 | Mn–Sn | 4.03 | 10.0 | 5.40 | 6.00 | 6.00 |
| 1275 | Mn–Sn | 4.08 | 8.9 | 5.45 | 6.00 | 6.00 |

### Vibrational spectra

Each element's spectrum is the power of the Fourier transform of its velocities, in overlapping windows of 4 ps, with the frequencies corrected for the time step. For comparison the 864 harmonic modes of the same box were found at 0 K by finite displacements, up to 49.1 THz, and none is imaginary beyond 0.3i THz. The difference between the two is from expansion and anharmonic motion.

The spectrum of O in 1/THz, smoothed by a Gaussian of σ = 0.60 THz, up to 55.5 THz and without the empty rows:

| THz | Harmonic | 300 K | 550 K | 800 K | 1025 K | 1275 K |
| --- | --- | --- | --- | --- | --- | --- |
| 0.50 | 0.005 | 0.047 | 0.043 | 0.032 | 0.025 | 0.023 |
| 1.50 | 0.035 | 0.086 | 0.095 | 0.094 | 0.082 | 0.086 |
| 2.50 | 0.102 | 0.098 | 0.113 | 0.120 | 0.117 | 0.133 |
| 3.50 | 0.147 | 0.124 | 0.128 | 0.135 | 0.135 | 0.159 |
| 4.50 | 0.207 | 0.143 | 0.139 | 0.141 | 0.133 | 0.155 |
| 5.50 | 0.154 | 0.101 | 0.094 | 0.099 | 0.088 | 0.104 |
| 6.50 | 0.080 | 0.057 | 0.054 | 0.056 | 0.049 | 0.057 |
| 7.50 | 0.065 | 0.046 | 0.048 | 0.046 | 0.040 | 0.046 |
| 8.50 | 0.033 | 0.030 | 0.034 | 0.035 | 0.032 | 0.038 |
| 9.50 | 0.003 | 0.010 | 0.013 | 0.017 | 0.016 | 0.022 |
| 10.50 | 0.000 | 0.004 | 0.006 | 0.008 | 0.009 | 0.012 |
| 11.50 | 0.000 | 0.002 | 0.004 | 0.005 | 0.006 | 0.007 |
| 12.50 | 0.000 | 0.001 | 0.002 | 0.003 | 0.004 | 0.005 |
| 13.50 | 0.000 | 0.001 | 0.001 | 0.002 | 0.002 | 0.003 |
| 14.50 | 0.000 | 0.000 | 0.001 | 0.001 | 0.002 | 0.002 |
| 15.50 | 0.000 | 0.000 | 0.001 | 0.001 | 0.001 | 0.002 |
| 16.50 | 0.000 | 0.000 | 0.000 | 0.001 | 0.001 | 0.001 |
| 17.50 | 0.000 | 0.000 | 0.000 | 0.000 | 0.001 | 0.001 |
| 18.50 | 0.000 | 0.000 | 0.000 | 0.000 | 0.000 | 0.001 |
| 40.50 | 0.000 | 0.000 | 0.000 | 0.000 | 0.001 | 0.000 |
| 41.50 | 0.000 | 0.000 | 0.000 | 0.001 | 0.001 | 0.001 |
| 42.50 | 0.000 | 0.000 | 0.001 | 0.001 | 0.002 | 0.001 |
| 43.50 | 0.000 | 0.001 | 0.001 | 0.002 | 0.005 | 0.003 |
| 44.50 | 0.000 | 0.001 | 0.002 | 0.004 | 0.011 | 0.005 |
| 45.50 | 0.000 | 0.002 | 0.005 | 0.009 | 0.022 | 0.010 |
| 46.50 | 0.000 | 0.008 | 0.015 | 0.023 | 0.041 | 0.018 |
| 47.50 | 0.006 | 0.041 | 0.044 | 0.042 | 0.051 | 0.025 |
| 48.50 | 0.083 | 0.103 | 0.066 | 0.052 | 0.052 | 0.028 |
| 49.50 | 0.073 | 0.064 | 0.056 | 0.041 | 0.037 | 0.024 |
| 50.50 | 0.004 | 0.014 | 0.020 | 0.017 | 0.017 | 0.014 |
| 51.50 | 0.000 | 0.003 | 0.005 | 0.005 | 0.006 | 0.006 |
| 52.50 | 0.000 | 0.001 | 0.002 | 0.002 | 0.002 | 0.002 |
| 53.50 | 0.000 | 0.000 | 0.001 | 0.001 | 0.001 | 0.001 |

The spectrum of F in 1/THz, smoothed by a Gaussian of σ = 0.60 THz, up to 55.5 THz and without the empty rows:

| THz | Harmonic | 300 K | 550 K | 800 K | 1025 K | 1275 K |
| --- | --- | --- | --- | --- | --- | --- |
| 0.50 | 0.006 | 0.010 | 0.008 | 0.007 | 0.008 | 0.008 |
| 1.50 | 0.037 | 0.044 | 0.043 | 0.040 | 0.042 | 0.043 |
| 2.50 | 0.084 | 0.079 | 0.083 | 0.081 | 0.081 | 0.081 |
| 3.50 | 0.087 | 0.078 | 0.080 | 0.080 | 0.083 | 0.082 |
| 4.50 | 0.091 | 0.089 | 0.088 | 0.087 | 0.088 | 0.086 |
| 5.50 | 0.110 | 0.103 | 0.102 | 0.097 | 0.094 | 0.090 |
| 6.50 | 0.083 | 0.080 | 0.082 | 0.079 | 0.081 | 0.083 |
| 7.50 | 0.106 | 0.099 | 0.105 | 0.101 | 0.099 | 0.098 |
| 8.50 | 0.067 | 0.065 | 0.072 | 0.072 | 0.075 | 0.076 |
| 9.50 | 0.022 | 0.023 | 0.026 | 0.030 | 0.033 | 0.036 |
| 10.50 | 0.002 | 0.005 | 0.009 | 0.012 | 0.014 | 0.019 |
| 11.50 | 0.000 | 0.003 | 0.006 | 0.009 | 0.012 | 0.017 |
| 12.50 | 0.000 | 0.006 | 0.010 | 0.016 | 0.019 | 0.023 |
| 13.50 | 0.012 | 0.023 | 0.028 | 0.032 | 0.033 | 0.033 |
| 14.50 | 0.054 | 0.051 | 0.043 | 0.040 | 0.037 | 0.037 |
| 15.50 | 0.038 | 0.037 | 0.037 | 0.041 | 0.042 | 0.042 |
| 16.50 | 0.042 | 0.052 | 0.050 | 0.049 | 0.045 | 0.039 |
| 17.50 | 0.059 | 0.051 | 0.040 | 0.041 | 0.039 | 0.037 |
| 18.50 | 0.041 | 0.046 | 0.042 | 0.041 | 0.035 | 0.030 |
| 19.50 | 0.049 | 0.039 | 0.027 | 0.023 | 0.019 | 0.015 |
| 20.50 | 0.009 | 0.010 | 0.008 | 0.008 | 0.008 | 0.007 |
| 21.50 | 0.000 | 0.002 | 0.003 | 0.004 | 0.004 | 0.004 |
| 22.50 | 0.000 | 0.001 | 0.002 | 0.002 | 0.003 | 0.003 |
| 23.50 | 0.000 | 0.001 | 0.001 | 0.002 | 0.002 | 0.002 |
| 24.50 | 0.000 | 0.001 | 0.001 | 0.001 | 0.001 | 0.002 |
| 25.50 | 0.000 | 0.000 | 0.001 | 0.001 | 0.001 | 0.001 |
| 26.50 | 0.000 | 0.000 | 0.000 | 0.001 | 0.001 | 0.001 |
| 27.50 | 0.000 | 0.000 | 0.000 | 0.001 | 0.001 | 0.001 |
| 28.50 | 0.000 | 0.000 | 0.000 | 0.000 | 0.001 | 0.001 |
| 29.50 | 0.000 | 0.000 | 0.000 | 0.000 | 0.000 | 0.001 |

The spectrum of Mn in 1/THz, smoothed by a Gaussian of σ = 0.60 THz, up to 55.5 THz and without the empty rows:

| THz | Harmonic | 300 K | 550 K | 800 K | 1025 K | 1275 K |
| --- | --- | --- | --- | --- | --- | --- |
| 0.50 | 0.015 | 0.015 | 0.013 | 0.015 | 0.017 | 0.017 |
| 1.50 | 0.050 | 0.052 | 0.048 | 0.051 | 0.057 | 0.062 |
| 2.50 | 0.043 | 0.042 | 0.047 | 0.053 | 0.062 | 0.079 |
| 3.50 | 0.033 | 0.038 | 0.051 | 0.067 | 0.085 | 0.118 |
| 4.50 | 0.083 | 0.111 | 0.151 | 0.187 | 0.210 | 0.224 |
| 5.50 | 0.226 | 0.277 | 0.290 | 0.266 | 0.240 | 0.197 |
| 6.50 | 0.257 | 0.205 | 0.166 | 0.130 | 0.113 | 0.096 |
| 7.50 | 0.091 | 0.081 | 0.072 | 0.066 | 0.063 | 0.060 |
| 8.50 | 0.111 | 0.092 | 0.079 | 0.073 | 0.063 | 0.057 |
| 9.50 | 0.068 | 0.055 | 0.048 | 0.048 | 0.042 | 0.037 |
| 10.50 | 0.008 | 0.012 | 0.014 | 0.016 | 0.016 | 0.018 |
| 11.50 | 0.000 | 0.004 | 0.005 | 0.007 | 0.008 | 0.009 |
| 12.50 | 0.000 | 0.002 | 0.003 | 0.004 | 0.004 | 0.005 |
| 13.50 | 0.000 | 0.001 | 0.002 | 0.002 | 0.003 | 0.003 |
| 14.50 | 0.001 | 0.002 | 0.002 | 0.002 | 0.002 | 0.003 |
| 15.50 | 0.001 | 0.001 | 0.001 | 0.001 | 0.002 | 0.002 |
| 16.50 | 0.001 | 0.001 | 0.001 | 0.001 | 0.002 | 0.002 |
| 17.50 | 0.001 | 0.001 | 0.001 | 0.002 | 0.002 | 0.002 |
| 18.50 | 0.002 | 0.003 | 0.002 | 0.003 | 0.002 | 0.002 |
| 19.50 | 0.003 | 0.003 | 0.002 | 0.002 | 0.002 | 0.002 |
| 20.50 | 0.001 | 0.001 | 0.001 | 0.001 | 0.001 | 0.001 |
| 21.50 | 0.000 | 0.000 | 0.000 | 0.001 | 0.001 | 0.001 |
| 22.50 | 0.000 | 0.000 | 0.000 | 0.000 | 0.001 | 0.001 |

The spectrum of Sn in 1/THz, smoothed by a Gaussian of σ = 0.60 THz, up to 55.5 THz and without the empty rows:

| THz | Harmonic | 300 K | 550 K | 800 K | 1025 K | 1275 K |
| --- | --- | --- | --- | --- | --- | --- |
| 0.50 | 0.034 | 0.032 | 0.030 | 0.033 | 0.039 | 0.038 |
| 1.50 | 0.115 | 0.119 | 0.121 | 0.127 | 0.139 | 0.148 |
| 2.50 | 0.136 | 0.133 | 0.149 | 0.150 | 0.156 | 0.160 |
| 3.50 | 0.106 | 0.104 | 0.104 | 0.097 | 0.098 | 0.092 |
| 4.50 | 0.071 | 0.066 | 0.060 | 0.057 | 0.056 | 0.054 |
| 5.50 | 0.046 | 0.045 | 0.046 | 0.046 | 0.047 | 0.045 |
| 6.50 | 0.045 | 0.054 | 0.057 | 0.057 | 0.058 | 0.059 |
| 7.50 | 0.093 | 0.103 | 0.104 | 0.099 | 0.093 | 0.092 |
| 8.50 | 0.115 | 0.106 | 0.100 | 0.093 | 0.083 | 0.081 |
| 9.50 | 0.062 | 0.050 | 0.048 | 0.048 | 0.044 | 0.041 |
| 10.50 | 0.007 | 0.010 | 0.013 | 0.015 | 0.015 | 0.016 |
| 11.50 | 0.000 | 0.003 | 0.005 | 0.007 | 0.008 | 0.009 |
| 12.50 | 0.000 | 0.002 | 0.004 | 0.006 | 0.007 | 0.009 |
| 13.50 | 0.001 | 0.003 | 0.005 | 0.008 | 0.009 | 0.012 |
| 14.50 | 0.005 | 0.008 | 0.009 | 0.013 | 0.015 | 0.020 |
| 15.50 | 0.008 | 0.015 | 0.023 | 0.031 | 0.031 | 0.032 |
| 16.50 | 0.041 | 0.051 | 0.049 | 0.045 | 0.037 | 0.031 |
| 17.50 | 0.061 | 0.047 | 0.033 | 0.030 | 0.025 | 0.022 |
| 18.50 | 0.026 | 0.024 | 0.020 | 0.019 | 0.016 | 0.014 |
| 19.50 | 0.019 | 0.014 | 0.010 | 0.009 | 0.008 | 0.007 |
| 20.50 | 0.003 | 0.004 | 0.003 | 0.003 | 0.003 | 0.003 |
| 21.50 | 0.000 | 0.001 | 0.001 | 0.002 | 0.002 | 0.002 |
| 22.50 | 0.000 | 0.001 | 0.001 | 0.001 | 0.001 | 0.001 |
| 23.50 | 0.000 | 0.000 | 0.001 | 0.001 | 0.001 | 0.001 |
| 24.50 | 0.000 | 0.000 | 0.000 | 0.001 | 0.001 | 0.001 |
| 25.50 | 0.000 | 0.000 | 0.000 | 0.000 | 0.001 | 0.001 |
| 26.50 | 0.000 | 0.000 | 0.000 | 0.000 | 0.001 | 0.001 |
| 27.50 | 0.000 | 0.000 | 0.000 | 0.000 | 0.001 | 0.001 |
| 28.50 | 0.000 | 0.000 | 0.000 | 0.000 | 0.001 | 0.001 |
| 29.50 | 0.000 | 0.000 | 0.000 | 0.001 | 0.001 | 0.001 |

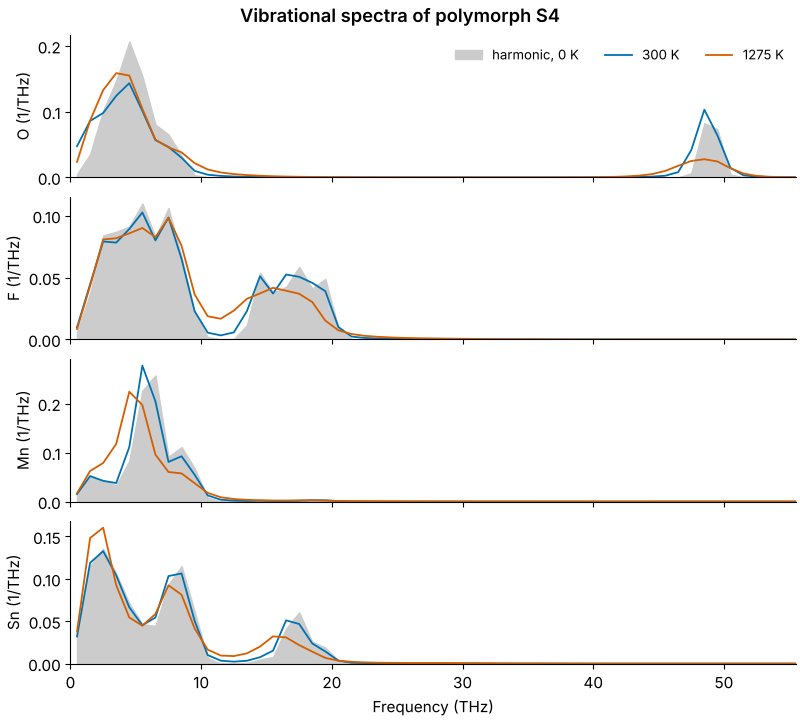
Each element's vibrational spectrum in polymorph S4, from its velocities at 300 and 1275 K, over the harmonic spectrum of the same box at 0 K (grey). Each curve has an area of 1.

Each element's mean frequency is the first moment of its spectrum before smoothing, from 0.2 THz to a quarter above the highest harmonic mode. Broad tails count in it, so it can rise while the peaks fall. The table has it in THz, with the error from the scatter between parts of the run, and its change from the harmonic one.

| Element | Harmonic | 300 K | 550 K | 800 K | 1025 K | 1275 K |
| --- | --- | --- | --- | --- | --- | --- |
| O | 12.09 | 14.94 ± 0.23 (+23.6%) | 13.97 ± 0.09 (+15.6%) | 13.21 ± 0.17 (+9.3%) | 15.43 ± 0.23 (+27.6%) | 10.66 ± 0.18 (−11.8%) |
| F | 8.88 | 9.05 ± 0.15 (+1.9%) | 8.79 ± 0.11 (−1.0%) | 8.95 ± 0.09 (+0.7%) | 8.80 ± 0.07 (−0.9%) | 8.75 ± 0.01 (−1.5%) |
| Mn | 6.14 | 6.03 ± 0.02 (−1.8%) | 5.88 ± 0.04 (−4.2%) | 5.77 ± 0.03 (−5.9%) | 5.59 ± 0.04 (−8.8%) | 5.44 ± 0.04 (−11.3%) |
| Sn | 6.95 | 7.06 ± 0.08 (+1.5%) | 6.88 ± 0.11 (−1.1%) | 6.93 ± 0.11 (−0.4%) | 6.64 ± 0.13 (−4.4%) | 6.60 ± 0.07 (−5.1%) |

In the runs beside the melt the potential warned, for 40% of the configurations, that its answers are less reliable.

## Ion migration in MnSnOF6, polymorph S4

Barriers to a vacancy's hops by the climbing-image nudged elastic band, in a learned interatomic potential that is given the cell's charge. It asks whether any ion moves easily enough to conduct. Only single vacancies are followed. Interstitials, the cost of making a vacancy, its trapping by dopants, grain boundaries and electronic conduction are left out, and the nuclei are classical. No run with vacancies was made. No barrier was checked in DFT.

### The cell

The hops below are between the numbered atoms of the cell as the potential relaxed it.

Relaxed again in the learned potential, the cell has 36 atoms, with a = 8.063, b = 8.072 and c = 8.117 Å, α = 90.0°, β = 90.0° and γ = 90.0°. Its volume is 14.673 Å³ per atom, 0.3% more than in r²SCAN+rVV10. This is the smallest cell with its shortest edges, and all directions below refer to it.

(This table is printed above, under “Molecular dynamics of MnSnOF6, polymorph S4”.)

### Hops of an F vacancy

Taking out one F ion leaves a cell of charge +1, by the nominal charges, and that was given to the potential. The box was 2×2×2 cells, with 288 sites and a width of 16.1 Å. All energies are differences at one charge. In P222 the cell's 24 F sites are of 6 kinds, with 184 distinct hops of up to 6.5 Å. The shortest, and any others needed to join the sites, were calculated, 29 in all. A longer hop, or a way through another element's sites, can be easier, so the barriers below are upper bounds in that respect.

For each hop both ends were relaxed, and a band of seven images between them was relaxed with its highest image climbing to the saddle, until no nudged force was over 0.03 eV/Å. Each band follows, with the moving ion's fractional coordinates. Energies are measured from the lowest point of all the bands, which is the vacancy's lowest form and can lie between two sites. A band can settle on a ridge or fail to converge, so those that failed, and those within 0.25 eV of the highest crossing, were tried twice more from other starts. The lowest is kept.

Hop 1 takes the ion from the site of atom 22 in cell [0 0 0] to that of atom 18. At the highest image its neighbours are Sn at 2.05, Mn at 2.07, O at 2.66, O at 2.76, O at 2.78, F at 2.86 Å. The tries that converged had saddles at 1.932 and 1.932 eV.

| Path (Å) | x | y | z | Energy (eV) |
| --- | --- | --- | --- | --- |
| 0.00 | 0.217 | 0.752 | 0.485 | 0.001 |
| 0.67 | 0.184 | 0.739 | 0.468 | 0.144 |
| 1.33 | 0.142 | 0.726 | 0.435 | 0.624 |
| 2.00 | 0.106 | 0.716 | 0.397 | 1.270 |
| 2.66 | 0.097 | 0.718 | 0.371 | 1.477 |
| 3.31 | 0.069 | 0.713 | 0.336 | 1.463 |
| 3.96 | 0.042 | 0.717 | 0.302 | 1.439 |
| 4.62 | 0.027 | 0.719 | 0.277 | 1.494 |
| 5.29 | 0.007 | 0.717 | 0.255 | 1.932 |

Hop 2 takes the ion from the site of atom 15 in cell [0 0 0] to that of atom 7. At the highest image its neighbours are Sn at 2.05, Mn at 2.07, O at 2.66, O at 2.67, F at 2.87, F at 2.88 Å.

| Path (Å) | x | y | z | Energy (eV) |
| --- | --- | --- | --- | --- |
| 0.00 | 0.716 | 0.245 | 0.007 | 1.942 |
| 0.63 | 0.696 | 0.244 | 0.028 | 1.556 |
| 1.25 | 0.674 | 0.242 | 0.041 | 1.474 |
| 1.84 | 0.646 | 0.237 | 0.065 | 1.470 |
| 2.41 | 0.621 | 0.235 | 0.091 | 1.461 |
| 2.98 | 0.590 | 0.232 | 0.126 | 1.444 |
| 3.55 | 0.555 | 0.230 | 0.168 | 1.399 |
| 4.12 | 0.535 | 0.224 | 0.201 | 1.411 |
| 4.70 | 0.524 | 0.224 | 0.218 | 1.544 |

Hop 10 takes the ion from the site of atom 11 in cell [0 0 0] to that of atom 6. At the highest image its neighbours are Sn at 2.04, Mn at 2.05, O at 2.64, F at 2.73, O at 2.74, O at 2.74 Å. The tries that converged had saddles at 1.932 and 1.932 eV.

| Path (Å) | x | y | z | Energy (eV) |
| --- | --- | --- | --- | --- |
| 0.00 | 0.731 | 0.483 | 0.255 | 0.000 |
| 0.73 | 0.778 | 0.474 | 0.266 | 0.093 |
| 1.45 | 0.830 | 0.451 | 0.276 | 0.550 |
| 2.17 | 0.876 | 0.417 | 0.282 | 1.418 |
| 2.88 | 0.891 | 0.391 | 0.278 | 1.746 |
| 3.57 | 0.936 | 0.346 | 0.273 | 1.726 |
| 4.26 | 0.964 | 0.312 | 0.264 | 1.633 |
| 4.92 | 0.978 | 0.287 | 0.256 | 1.643 |
| 5.58 | 0.997 | 0.272 | 0.258 | 1.932 |

Hop 16 takes the ion from the site of atom 23 in cell [0 0 0] to that of atom 11. At the highest image its neighbours are Mn at 1.99, F at 2.82, F at 2.83, F at 2.85, Sn at 2.85, F at 2.90 Å. The tries that converged had saddles at 2.706, 2.706 and 2.702 eV.

| Path (Å) | x | y | z | Energy (eV) |
| --- | --- | --- | --- | --- |
| 0.00 | 0.757 | 0.735 | 0.498 | 1.932 |
| 1.00 | 0.747 | 0.707 | 0.485 | 1.995 |
| 2.00 | 0.753 | 0.721 | 0.492 | 1.604 |
| 2.98 | 0.748 | 0.669 | 0.476 | 1.780 |
| 3.96 | 0.742 | 0.585 | 0.412 | 2.702 |
| 4.96 | 0.736 | 0.515 | 0.328 | 1.632 |
| 5.98 | 0.720 | 0.503 | 0.277 | 1.442 |
| 6.99 | 0.723 | 0.509 | 0.284 | 1.967 |
| 8.01 | 0.718 | 0.496 | 0.267 | 1.932 |

Hop 18 takes the ion from the site of atom 21 in cell [0 0 0] to that of atom 7. At the highest image its neighbours are Mn at 1.99, F at 2.69, Sn at 2.79, F at 2.82, F at 2.86, Sn at 2.91 Å. The tries that converged had saddles at 2.710, 2.693 and 2.695 eV.

| Path (Å) | x | y | z | Energy (eV) |
| --- | --- | --- | --- | --- |
| 0.00 | 0.292 | 0.506 | 0.255 | 1.944 |
| 0.99 | 0.307 | 0.492 | 0.250 | 2.006 |
| 1.98 | 0.300 | 0.498 | 0.252 | 1.493 |
| 2.94 | 0.339 | 0.485 | 0.250 | 1.671 |
| 3.89 | 0.413 | 0.416 | 0.250 | 2.693 |
| 4.62 | 0.464 | 0.355 | 0.254 | 2.012 |
| 5.35 | 0.476 | 0.319 | 0.257 | 2.230 |
| 6.08 | 0.486 | 0.275 | 0.263 | 1.993 |
| 6.81 | 0.496 | 0.234 | 0.268 | 1.932 |

Hop 22 takes the ion from the site of atom 18 in cell [1 0 0] to that of atom 11. At the highest image its neighbours are Mn at 1.93, O at 2.54, O at 2.67, F at 2.71, F at 2.75, O at 2.82 Å. The tries that converged had saddles at 3.040 and 3.035 eV.

| Path (Å) | x | y | z | Energy (eV) |
| --- | --- | --- | --- | --- |
| 0.00 | 1.012 | 0.721 | 0.254 | 1.932 |
| 0.87 | 1.008 | 0.693 | 0.262 | 2.082 |
| 1.74 | 0.988 | 0.654 | 0.268 | 2.179 |
| 2.61 | 0.919 | 0.595 | 0.272 | 3.035 |
| 3.30 | 0.863 | 0.543 | 0.269 | 2.409 |
| 3.99 | 0.830 | 0.519 | 0.267 | 1.577 |
| 4.68 | 0.796 | 0.510 | 0.263 | 0.467 |
| 5.36 | 0.755 | 0.502 | 0.260 | 0.095 |
| 6.04 | 0.716 | 0.494 | 0.256 | 0.001 |

Hop 27 takes the ion from the site of atom 18 in cell [1 0 0] to that of atom 6. At the highest image its neighbours are Mn at 1.99, O at 2.53, F at 2.53, O at 2.66, O at 2.76, O at 2.79 Å. The tries that converged had saddles at 2.720, 2.426 and 2.200 eV.

| Path (Å) | x | y | z | Energy (eV) |
| --- | --- | --- | --- | --- |
| 0.00 | 1.015 | 0.716 | 0.249 | 0.001 |
| 0.82 | 1.018 | 0.683 | 0.269 | 0.154 |
| 1.63 | 1.017 | 0.644 | 0.284 | 0.702 |
| 2.45 | 0.983 | 0.598 | 0.296 | 1.911 |
| 3.28 | 0.940 | 0.542 | 0.308 | 2.200 |
| 4.36 | 0.904 | 0.459 | 0.290 | 1.716 |
| 5.43 | 0.936 | 0.390 | 0.284 | 0.888 |
| 6.50 | 0.970 | 0.330 | 0.272 | 0.237 |
| 7.55 | 0.985 | 0.284 | 0.249 | 0.001 |

A hop's forward barrier is its saddle less its start, and its backward one the saddle less its end. The last column is the furthest that any other atom ends from where it began, which is large when the hop rearranges its surroundings.

| Hop | Length (Å) | Start (eV) | Saddle (eV) | End (eV) | Forward (eV) | Back (eV) | Steps | Others move (Å) |
| --- | --- | --- | --- | --- | --- | --- | --- | --- |
| 1 | 2.71 | 0.001 | 1.932 | 1.932 | 1.931 | 0.000 | 313 | 2.00 |
| 2 | 2.72 | 1.942 | 1.942 | 1.544 | 0.000 | 0.398 | 358 | 0.79 |
| 3 | 2.76 | did not converge |  |  |  |  |  |  |
| 4 | 2.76 | did not converge |  |  |  |  |  |  |
| 5 | 2.76 | did not converge |  |  |  |  |  |  |
| 6 | 2.77 | did not converge |  |  |  |  |  |  |
| 7 | 2.77 | did not converge |  |  |  |  |  |  |
| 8 | 2.77 | did not converge |  |  |  |  |  |  |
| 9 | 2.77 | did not converge |  |  |  |  |  |  |
| 10 | 2.77 | 0.000 | 1.932 | 1.932 | 1.932 | 0.000 | 363 | 2.02 |
| 11 | 2.78 | did not converge |  |  |  |  |  |  |
| 12 | 2.85 | did not converge |  |  |  |  |  |  |
| 13 | 2.88 | did not converge |  |  |  |  |  |  |
| 14 | 2.91 | did not converge |  |  |  |  |  |  |
| 15 | 2.92 | did not converge |  |  |  |  |  |  |
| 16 | 2.92 | 1.932 | 2.702 | 1.932 | 0.771 | 0.771 | 180 | 0.26 |
| 17 | 2.92 | did not converge |  |  |  |  |  |  |
| 18 | 2.94 | 1.944 | 2.693 | 1.932 | 0.749 | 0.761 | 166 | 0.24 |
| 19 | 2.96 | did not converge |  |  |  |  |  |  |
| 20 | 3.04 | did not converge |  |  |  |  |  |  |
| 21 | 3.05 | did not converge |  |  |  |  |  |  |
| 22 | 3.07 | 1.932 | 3.035 | 0.001 | 1.103 | 3.035 | 197 | 2.01 |
| 23 | 3.07 | did not converge |  |  |  |  |  |  |
| 24 | 3.23 | did not converge |  |  |  |  |  |  |
| 25 | 3.41 | did not converge |  |  |  |  |  |  |
| 26 | 3.50 | did not converge |  |  |  |  |  |  |
| 27 | 3.54 | 0.001 | 2.200 | 0.001 | 2.199 | 2.199 | 139 | 2.01 |
| 28 | 3.54 | did not converge |  |  |  |  |  |  |
| 29 | 3.62 | did not converge |  |  |  |  |  |  |

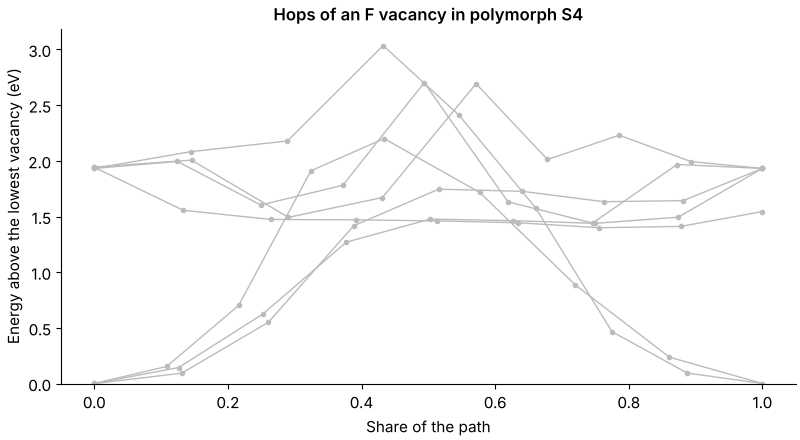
The energy along 7 hops of an F vacancy in polymorph S4, with a point for each image of the band.

The ends also give a vacancy's energy on each kind of site. Where the lowest and highest differ, the vacancy can relax in more than one way.

| Atoms | Lowest end (eV) | Highest end (eV) |
| --- | --- | --- |
| 6, 16, 18 and 25 | 0.000 | 0.001 |
| 5, 15, 19 and 28 | 1.544 | 1.544 |
| 9, 11, 21 and 27 | 1.932 | 1.932 |
| 8, 14, 22 and 23 | 1.932 | 1.932 |
| 7, 13, 17 and 26 | 1.942 | 1.944 |

An easy hop may only rattle a vacancy between two sites. So the hops and their copies under the symmetry were added in order of their saddles, until they joined a site to its own image in another cell. That saddle, measured from the lowest vacancy, is the barrier to crossing the crystal.

The bands that converged don't join the F sites into any path across the crystal. Of the 29, 22 did not converge, so such a path may exist.

With no vacancies put in, no diffusion of F through the framework was resolved in 40 ps at up to 1275 K.

In the bands of F the potential warned, for 10% of the configurations, that its answers are less reliable.

